# Simulated properties of Ca2Hf3Se8S24, polymorph S4

The nominal charges in Ca2Hf3Se8S24 are Ca +2, Hf +4, Se +4 and S -2. A structure search gave the polymorphs and their orderings their names. “The learned potential” is the interatomic potential of that search. Our DFT code, like VASP, is a plane-wave DFT code. These logs supplement a report on the compound, whose other calculations supply the inputs that aren't derived here.

S4, an ordered state, as relaxed in r²SCAN+rVV10 with no U, in fractional coordinates:
P1; a 8.204, b 8.686, c 14.922, α 74.0, β 83.3, γ 74.2
Ca 0.748 0.744 0.460
Ca 0.136 0.207 0.478
Hf 0.168 0.620 0.310
Hf 0.413 0.825 0.693
Hf 0.236 0.735 0.510
Se 0.917 0.352 0.083
Se 0.553 0.031 0.055
Se 0.764 0.009 0.255
Se 0.763 0.626 0.059
Se 0.860 0.288 0.947
Se 0.573 0.292 0.963
Se 0.492 0.883 0.857
Se 0.050 0.870 0.044
S 0.366 0.742 0.186
S 0.343 0.711 0.862
S 0.727 0.691 0.674
S 0.313 0.324 0.317
S 0.978 0.964 0.453
S 0.151 0.914 0.342
S 0.473 0.596 0.405
S 0.357 0.554 0.669
S 0.054 0.375 0.297
S 0.303 0.140 0.862
S 0.854 0.733 0.278
S 0.122 0.152 0.779
S 0.687 0.942 0.629
S 0.820 0.023 0.718
S 0.420 0.925 0.508
S 0.082 0.538 0.488
S 0.938 0.759 0.962
S 0.695 0.264 0.684
S 0.765 0.354 0.541
S 0.137 0.741 0.676
S 0.516 0.056 0.199
S 0.233 0.636 0.125
S 0.257 0.133 0.656
S 0.579 0.346 0.462
Ca has 7 S at 2.75–3.24 Å; Hf has 7 or 8 S at 2.49–2.95 Å; Se has 0 to 2 S at 2.15–2.36 Å; S–S contacts of 2.00–2.17 Å; Se–Se contacts of 2.32–2.37 Å.
By those neighbours, the Ca polyhedra share corners and edges with one another and form sheets; the Hf polyhedra share faces with one another and form isolated groups; the Se polyhedra share corners with one another and form isolated groups. All the bonds between cations and anions together form isolated groups and sheets.

A calculation below may use another cell or other axes, or relax the structure again.

## Charges and bonding of Ca2Hf3Se8S24 in polymorph S4

It is one ordered structure, in space group P1.

Bader's analysis divides space at the surfaces across which the electron density has no gradient, so that each nucleus has a basin. The basins were found in the density of all electrons, rebuilt from the projector-augmented waves, with the weights of Yu and Trinkle in critic2. The smooth valence density was then added up in them, since a grid can't resolve the cusps at the nuclei.

The cell has 37 atoms, and these vectors in Å, which fix the axes x, y and z and all fractional coordinates: a₁ = (8.2037, 0.0085, -0.0040); a₂ = (2.3589, 8.3595, -0.0102); a₃ = (1.7510, 3.7976, 14.3242). The density is that of r²SCAN+rVV10 in VASP at 600 eV, on a 2×2×2 mesh of k-points, and is tabulated on a grid of 120×128×216 points.

```
       N       E                     dE             d eps       ncg     rms          rms(c)
DAV:   1    -0.489681944198E+03   -0.48968E+03   -0.95221E+00  2984   0.945E+00    0.508E+01
DAV:   2    -0.489670524774E+03    0.11419E-01   -0.77721E-01  4288   0.388E+00    0.457E+01
DAV:   3    -0.490200424095E+03   -0.52990E+00   -0.30156E+00  3880   0.520E+00    0.100E+02
DAV:   4    -0.489619491995E+03    0.58093E+00   -0.19819E+00  3856   0.462E+00    0.290E+00
DAV:   5    -0.489645919773E+03   -0.26428E-01   -0.26814E-01  3816   0.132E+00    0.643E+00
DAV:   6    -0.489645593481E+03    0.32629E-03   -0.11229E-02  3872   0.400E-01    0.295E+00
DAV:   7    -0.489645212452E+03    0.38103E-03   -0.18998E-03  3888   0.131E-01    0.128E+00
DAV:   8    -0.489645165617E+03    0.46835E-04   -0.49620E-04  4048   0.647E-02    0.301E-01
DAV:   9    -0.489645164839E+03    0.77716E-06   -0.52879E-05  2896   0.234E-02
   1 F= -.48964516E+03 E0= -.48964516E+03  d E =-.233016E-25
```

This is critic2's table, with the atoms in order of atomic number. Volumes are in bohr³, each of 0.14818 Å³. The last column has the valence electrons in each basin, and the columns cp, ncp and mult, which label the sites, aren't used. Nor are Pop and Lap, the sums of the whole density and its Laplacian, which the cusps spoil.

```
* Integrated atomic properties
# Integrable properties 1 to 4
# Id   cp   ncp   Name  Z   mult     Volume            Pop             Lap          electrons
  1    1    1      S    16  --   1.94438600E+02  1.70414035E+01 -1.24449603E-01  6.39738887E+00
  2    2    2      S    16  --   2.07938435E+02  1.71164220E+01 -1.27936023E+00  6.50652964E+00
  3    3    3      S    16  --   2.13217630E+02  1.60259844E+01  5.05895801E-01  6.45700255E+00
  4    4    4      S    16  --   1.91989155E+02  1.60649513E+01  3.40893878E+00  6.54992747E+00
  5    5    5      S    16  --   1.80002485E+02  1.63491075E+01  6.82494759E-02  6.66827218E+00
  6    6    6      S    16  --   1.76482962E+02  1.72189187E+01 -3.41438164E+00  6.54786575E+00
  7    7    7      S    16  --   1.72589813E+02  1.62803176E+01 -6.29703345E-01  6.58203859E+00
  8    8    8      S    16  --   1.91826962E+02  1.63754919E+01 -5.64143156E-01  6.53085634E+00
  9    9    9      S    16  --   2.03374066E+02  1.64284579E+01 -1.97562261E+00  6.53412747E+00
  10   10   10     S    16  --   1.96795051E+02  1.63745063E+01  3.05336636E-01  6.11614852E+00
  11   11   11     S    16  --   1.83749512E+02  1.66353931E+01  7.03427626E-01  6.69915219E+00
  12   12   12     S    16  --   1.77616179E+02  1.55782447E+01 -7.11165291E-03  6.00245789E+00
  13   13   13     S    16  --   1.38147666E+02  1.58386381E+01 -1.38600001E-01  6.15006644E+00
  14   14   14     S    16  --   1.65556767E+02  1.59846941E+01  1.08105048E-01  6.00031295E+00
  15   15   15     S    16  --   1.94268035E+02  1.69000560E+01  1.93204250E+00  7.20826899E+00
  16   16   16     S    16  --   1.95547964E+02  1.73432334E+01 -1.71937449E+00  7.22953132E+00
  17   17   17     S    16  --   2.04963240E+02  1.59710259E+01  1.98447440E-01  6.23970393E+00
  18   18   18     S    16  --   1.75048759E+02  1.56776905E+01 -9.12721214E-01  5.96071902E+00
  19   19   19     S    16  --   1.60836479E+02  1.65436553E+01  5.62050611E-01  6.17421846E+00
  20   20   20     S    16  --   1.88182095E+02  1.64799133E+01  1.06294471E+00  6.53410013E+00
  21   21   21     S    16  --   1.93040076E+02  1.73614956E+01  3.93459868E-01  6.20553709E+00
  22   22   22     S    16  --   1.82524436E+02  1.63074566E+01 -1.24722172E+00  6.20300561E+00
  23   23   23     S    16  --   1.81962213E+02  1.67623331E+01  9.63117429E-02  6.60587810E+00
  24   24   24     S    16  --   1.88571784E+02  1.56695643E+01  9.27296231E-02  5.98884001E+00
  25   25   25     Ca   20  --   9.59317286E+01  1.80721717E+01 -9.80481689E-01  8.45511009E+00
  26   26   26     Ca   20  --   9.18631565E+01  1.78569321E+01  5.55823498E-01  8.49080463E+00
  27   27   27     Se   34  --   2.64231813E+02  5.86315537E+01  6.05467796E-01  5.97958135E+00
  28   28   28     Se   34  --   1.98863096E+02  3.44254899E+01  3.84120969E-01  5.89181798E+00
  29   29   29     Se   34  --   2.10488270E+02  3.39605298E+01  4.03059384E-01  5.83858731E+00
  30   30   30     Se   34  --   2.10438401E+02  3.26199082E+01 -3.58539372E-01  5.86746855E+00
  31   31   31     Se   34  --   2.33591219E+02  3.28325678E+01 -7.38046165E-02  6.02278929E+00
  32   32   32     Se   34  --   2.42672723E+02  3.32135153E+01  5.62329460E-01  5.98806982E+00
  33   33   33     Se   34  --   1.81298298E+02  3.94749462E+01  3.16743886E-01  5.88102396E+00
  34   34   34     Se   34  --   1.91486636E+02  3.23565730E+01 -6.75170317E-01  5.76011763E+00
  35   35   35     Hf   72  --   8.37062630E+01  6.96939114E+01  2.33865089E+00  9.91190685E+00
  36   36   36     Hf   72  --   8.36812117E+01  6.47072146E+01  2.68420127E+00  9.92424454E+00
  37   37   37     Hf   72  --   8.25711992E+01  7.16617160E+01 -3.18765136E+00  9.89652817E+00
------------------------------------------------------------------------------------------------
  Sum                            6.62949438E+03  9.33835985E+02 -1.14814824E-11  2.48000000E+02
```

critic2 took 11.7 s, reading the grids included, with 16 threads (AMD EPYC).

The basins hold 248.000 of the cell's 248 valence electrons, and fill 982.39 of its 982.39 Å³. An atom's charge is the valence count that the calculation gives it, less the electrons N in its basin. Its radius is that of a sphere of the basin's volume.

| Site | Atoms | Fractional position | Valence | N | Charge (e) | Volume (Å³) | Radius (Å) |
| --- | --- | --- | --- | --- | --- | --- | --- |
| Ca1 | 1 | 0.748 0.744 0.460 | 10 | 8.455 | +1.545 | 14.22 | 1.50 |
| Ca2 | 1 | 0.136 0.207 0.478 | 10 | 8.491 | +1.509 | 13.61 | 1.48 |
| Hf1 | 1 | 0.168 0.620 0.310 | 12 | 9.912 | +2.088 | 12.40 | 1.44 |
| Hf2 | 1 | 0.413 0.825 0.693 | 12 | 9.924 | +2.076 | 12.40 | 1.44 |
| Hf3 | 1 | 0.236 0.735 0.510 | 12 | 9.896 | +2.104 | 12.24 | 1.43 |
| Se1 | 1 | 0.917 0.352 0.083 | 6 | 5.980 | +0.020 | 39.16 | 2.11 |
| Se2 | 1 | 0.553 0.031 0.055 | 6 | 5.892 | +0.108 | 29.47 | 1.92 |
| Se3 | 1 | 0.764 0.009 0.255 | 6 | 5.839 | +0.161 | 31.19 | 1.95 |
| Se4 | 1 | 0.763 0.626 0.059 | 6 | 5.867 | +0.133 | 31.18 | 1.95 |
| Se5 | 1 | 0.860 0.288 0.947 | 6 | 6.023 | -0.023 | 34.61 | 2.02 |
| Se6 | 1 | 0.573 0.292 0.963 | 6 | 5.988 | +0.012 | 35.96 | 2.05 |
| Se7 | 1 | 0.492 0.883 0.857 | 6 | 5.881 | +0.119 | 26.87 | 1.86 |
| Se8 | 1 | 0.050 0.870 0.044 | 6 | 5.760 | +0.240 | 28.38 | 1.89 |
| S1 | 1 | 0.366 0.742 0.186 | 6 | 6.397 | -0.397 | 28.81 | 1.90 |
| S2 | 1 | 0.343 0.711 0.862 | 6 | 6.506 | -0.506 | 30.81 | 1.94 |
| S3 | 1 | 0.727 0.691 0.674 | 6 | 6.457 | -0.457 | 31.60 | 1.96 |
| S4 | 1 | 0.313 0.324 0.317 | 6 | 6.550 | -0.550 | 28.45 | 1.89 |
| S5 | 1 | 0.978 0.964 0.453 | 6 | 6.668 | -0.668 | 26.67 | 1.85 |
| S6 | 1 | 0.151 0.914 0.342 | 6 | 6.548 | -0.548 | 26.15 | 1.84 |
| S7 | 1 | 0.473 0.596 0.405 | 6 | 6.582 | -0.582 | 25.58 | 1.83 |
| S8 | 1 | 0.357 0.554 0.669 | 6 | 6.531 | -0.531 | 28.43 | 1.89 |
| S9 | 1 | 0.054 0.375 0.297 | 6 | 6.534 | -0.534 | 30.14 | 1.93 |
| S10 | 1 | 0.303 0.140 0.862 | 6 | 6.116 | -0.116 | 29.16 | 1.91 |
| S11 | 1 | 0.854 0.733 0.278 | 6 | 6.699 | -0.699 | 27.23 | 1.87 |
| S12 | 1 | 0.122 0.152 0.779 | 6 | 6.003 | -0.003 | 26.32 | 1.85 |
| S13 | 1 | 0.687 0.942 0.629 | 6 | 6.150 | -0.150 | 20.47 | 1.70 |
| S14 | 1 | 0.820 0.023 0.718 | 6 | 6.000 | 0.000 | 24.53 | 1.80 |
| S15 | 1 | 0.420 0.925 0.508 | 6 | 7.208 | -1.208 | 28.79 | 1.90 |
| S16 | 1 | 0.082 0.538 0.488 | 6 | 7.229 | -1.229 | 28.98 | 1.91 |
| S17 | 1 | 0.938 0.759 0.962 | 6 | 6.240 | -0.240 | 30.37 | 1.94 |
| S18 | 1 | 0.695 0.264 0.684 | 6 | 5.961 | +0.039 | 25.94 | 1.84 |
| S19 | 1 | 0.765 0.354 0.541 | 6 | 6.174 | -0.174 | 23.83 | 1.79 |
| S20 | 1 | 0.137 0.741 0.676 | 6 | 6.534 | -0.534 | 27.89 | 1.88 |
| S21 | 1 | 0.516 0.056 0.199 | 6 | 6.205 | -0.205 | 28.61 | 1.90 |
| S22 | 1 | 0.233 0.636 0.125 | 6 | 6.203 | -0.203 | 27.05 | 1.86 |
| S23 | 1 | 0.257 0.133 0.656 | 6 | 6.606 | -0.606 | 26.96 | 1.86 |
| S24 | 1 | 0.579 0.346 0.462 | 6 | 5.989 | +0.011 | 27.94 | 1.88 |

For an error bar the charges were found again in r²SCAN with lighter settings: 500 eV, a 2×2×1 mesh, a grid of 100×108×180 points and no rVV10.

```
* Integrated atomic properties
# Integrable properties 1 to 4
# Id   cp   ncp   Name  Z   mult     Volume            Pop             Lap          electrons
  1    1    1      S    16  --   1.94251453E+02  1.58116646E+01  2.34169280E-01  6.39585544E+00
  2    2    2      S    16  --   2.07832372E+02  1.68398709E+01  1.64528749E-01  6.50474706E+00
  3    3    3      S    16  --   2.13135764E+02  1.60363933E+01  1.88648474E+00  6.45415056E+00
  4    4    4      S    16  --   1.91995058E+02  1.70208209E+01  6.06697376E+00  6.54984060E+00
  5    5    5      S    16  --   1.79929451E+02  1.63067593E+01  5.10388037E-01  6.66766241E+00
  6    6    6      S    16  --   1.76416270E+02  1.61688195E+01  9.09960981E+00  6.54584781E+00
  7    7    7      S    16  --   1.72466790E+02  1.61487667E+01  1.22496882E-02  6.57973388E+00
  8    8    8      S    16  --   1.91874863E+02  1.60406932E+01  1.04948622E+01  6.52995777E+00
  9    9    9      S    16  --   2.03405794E+02  1.57830230E+01  3.44012932E+00  6.53423886E+00
  10   10   10     S    16  --   1.96757800E+02  1.64682491E+01  1.09784833E-01  6.11638435E+00
  11   11   11     S    16  --   1.83591812E+02  1.67218194E+01 -1.30935423E-01  6.69803438E+00
  12   12   12     S    16  --   1.77608489E+02  1.55981410E+01 -4.10804524E-01  6.00348441E+00
  13   13   13     S    16  --   1.38171132E+02  1.61630865E+01 -5.25712928E-01  6.15136351E+00
  14   14   14     S    16  --   1.65521196E+02  1.57478423E+01 -1.92959693E-02  6.00060361E+00
  15   15   15     S    16  --   1.94120744E+02  1.70400407E+01  1.00815041E+00  7.20638446E+00
  16   16   16     S    16  --   1.95433551E+02  1.77986848E+01  1.10938618E+00  7.22808916E+00
  17   17   17     S    16  --   2.04906532E+02  1.76097095E+01 -1.92412926E-01  6.23985950E+00
  18   18   18     S    16  --   1.75107224E+02  1.54582958E+01 -2.43506427E-01  5.96067338E+00
  19   19   19     S    16  --   1.60786432E+02  1.55134381E+01 -1.20855943E-01  6.17447498E+00
  20   20   20     S    16  --   1.88075194E+02  1.62672107E+01 -1.74660231E+00  6.53257874E+00
  21   21   21     S    16  --   1.93071850E+02  1.60340693E+01 -8.87398535E-01  6.20582661E+00
  22   22   22     S    16  --   1.82565934E+02  1.56145501E+01  3.34242853E+00  6.20412808E+00
  23   23   23     S    16  --   1.81841138E+02  1.67441047E+01  5.49279094E-01  6.60400880E+00
  24   24   24     S    16  --   1.88669461E+02  1.60765716E+01 -1.08344861E-01  5.98932132E+00
  25   25   25     Ca   20  --   9.61153674E+01  1.87459586E+01 -9.47996651E-01  8.45531070E+00
  26   26   26     Ca   20  --   9.20943165E+01  1.78024726E+01 -1.23983316E+00  8.49155864E+00
  27   27   27     Se   34  --   2.64386524E+02  3.39278368E+01  5.77105437E-01  5.97946768E+00
  28   28   28     Se   34  --   1.98809344E+02  3.26222895E+01  1.26383472E+00  5.89147816E+00
  29   29   29     Se   34  --   2.10388942E+02  3.27914657E+01 -2.83348905E-01  5.83855979E+00
  30   30   30     Se   34  --   2.10463469E+02  3.22646106E+01  1.11753651E+00  5.86757475E+00
  31   31   31     Se   34  --   2.33565740E+02  3.26442073E+01 -9.35491689E-01  6.02300276E+00
  32   32   32     Se   34  --   2.42770595E+02  3.24182310E+01  1.17008847E-01  5.98818169E+00
  33   33   33     Se   34  --   1.81188621E+02  3.23096053E+01 -2.63704547E-01  5.88022996E+00
  34   34   34     Se   34  --   1.91509015E+02  4.61495953E+01  1.78203695E-03  5.76020896E+00
  35   35   35     Hf   72  --   8.39310451E+01  7.44910102E+01 -2.18029277E+01  9.91680186E+00
  36   36   36     Hf   72  --   8.39139305E+01  7.22057222E+01 -1.15297566E+01  9.92881599E+00
  37   37   37     Hf   72  --   8.28211685E+01  6.46162048E+01  2.83236908E-01  9.90156064E+00
------------------------------------------------------------------------------------------------
  Sum                            6.62949438E+03  9.14001835E+02  1.51104684E-11  2.48000001E+02
```

critic2 took 8.3 s, reading the grids included, with 16 threads (AMD EPYC).

Then they were found with those settings in the hybrid HSE06.

```
       N       E                     dE             d eps       ncg     rms          rms(c)
DAV:   1    -0.239700695798E+03   -0.23970E+03   -0.70560E+00  1576   0.940E+00    0.164E+02
DAV:   2    -0.239813155602E+03   -0.11246E+00   -0.74983E-01  2104   0.315E+00    0.187E+02
DAV:   3    -0.239804660083E+03    0.84955E-02   -0.37349E-02  2256   0.663E-01    0.154E+02
DAV:   4    -0.239800445638E+03    0.42144E-02   -0.13960E-02  1740   0.290E-01    0.120E+02
DAV:   5    -0.239799763113E+03    0.68252E-03   -0.50838E-03  1664   0.195E-01    0.934E+01
DAV:   6    -0.239799591298E+03    0.17181E-03   -0.10978E-03   988   0.133E-01    0.710E+01
DAV:   7    -0.239799545974E+03    0.45325E-04   -0.68755E-04   852   0.173E-01    0.538E+01
DAV:   8    -0.239799591651E+03   -0.45677E-04   -0.79039E-04   808   0.172E-01    0.414E+01
DAV:   9    -0.239799680141E+03   -0.88490E-04   -0.69043E-04   756   0.187E-01    0.316E+01
DAV:  10    -0.239799775343E+03   -0.95202E-04   -0.62784E-04   744   0.176E-01    0.243E+01
DAV:  11    -0.239799864048E+03   -0.88705E-04   -0.52466E-04   744   0.168E-01    0.188E+01
DAV:  12    -0.239799938529E+03   -0.74481E-04   -0.41833E-04   708   0.151E-01    0.146E+01
DAV:  13    -0.239799997060E+03   -0.58531E-04   -0.32277E-04   696   0.134E-01    0.114E+01
DAV:  14    -0.239800041700E+03   -0.44640E-04   -0.24231E-04   696   0.118E-01
   1 F= -.23980004E+03 E0= -.23980004E+03  d E =-.405832E-18
```

```
* Integrated atomic properties
# Integrable properties 1 to 4
# Id   cp   ncp   Name  Z   mult     Volume            Pop             Lap          electrons
  1    1    1      S    16  --   1.94492321E+02  1.58204122E+01  3.01996536E-01  6.40426834E+00
  2    2    2      S    16  --   2.07723169E+02  1.68448783E+01  3.01972912E-01  6.50990842E+00
  3    3    3      S    16  --   2.13082134E+02  1.60355507E+01  1.86942308E+00  6.45358684E+00
  4    4    4      S    16  --   1.92249921E+02  1.70332975E+01  6.36027445E+00  6.56189816E+00
  5    5    5      S    16  --   1.79750232E+02  1.63091482E+01  4.84952240E-01  6.66987602E+00
  6    6    6      S    16  --   1.76091722E+02  1.61665927E+01  9.47510169E+00  6.54361264E+00
  7    7    7      S    16  --   1.72133519E+02  1.61461487E+01 -2.51937811E-02  6.57709561E+00
  8    8    8      S    16  --   1.91613933E+02  1.60413438E+01  1.05808778E+01  6.53067161E+00
  9    9    9      S    16  --   2.03705400E+02  1.57945763E+01  2.87866458E+00  6.54545896E+00
  10   10   10     S    16  --   1.96603579E+02  1.64707035E+01  8.93494575E-02  6.11907259E+00
  11   11   11     S    16  --   1.83384960E+02  1.67259422E+01 -9.00156531E-02  6.70198854E+00
  12   12   12     S    16  --   1.77948170E+02  1.56068860E+01 -4.07340412E-01  6.01229104E+00
  13   13   13     S    16  --   1.38160489E+02  1.61655736E+01 -5.33173378E-01  6.15400936E+00
  14   14   14     S    16  --   1.65359298E+02  1.57432439E+01  4.65619693E-03  5.99634687E+00
  15   15   15     S    16  --   1.94179689E+02  1.70494331E+01  1.07079148E+00  7.21560800E+00
  16   16   16     S    16  --   1.95457180E+02  1.78064710E+01  1.05407024E+00  7.23567685E+00
  17   17   17     S    16  --   2.05165657E+02  1.76240153E+01 -1.79899337E-01  6.25421442E+00
  18   18   18     S    16  --   1.74935919E+02  1.54543263E+01 -2.58199423E-01  5.95705497E+00
  19   19   19     S    16  --   1.60434723E+02  1.55116166E+01 -7.93188408E-02  6.17284749E+00
  20   20   20     S    16  --   1.87988554E+02  1.62694620E+01 -1.64031188E+00  6.53496943E+00
  21   21   21     S    16  --   1.93174732E+02  1.60450727E+01 -9.74299642E-01  6.21673605E+00
  22   22   22     S    16  --   1.82553205E+02  1.56232550E+01  3.42120045E+00  6.21274434E+00
  23   23   23     S    16  --   1.81642922E+02  1.67442353E+01  5.38186506E-01  6.60425457E+00
  24   24   24     S    16  --   1.88662569E+02  1.60731275E+01 -1.36862707E-01  5.98601703E+00
  25   25   25     Ca   20  --   9.58561065E+01  1.87320894E+01 -8.51711905E-01  8.44155636E+00
  26   26   26     Ca   20  --   9.18992065E+01  1.77892670E+01 -1.21741656E+00  8.47835995E+00
  27   27   27     Se   34  --   2.64872986E+02  3.39247989E+01  5.48967074E-01  5.97671075E+00
  28   28   28     Se   34  --   1.98815124E+02  3.26172195E+01  1.31137479E+00  5.88626598E+00
  29   29   29     Se   34  --   2.10407532E+02  3.27850928E+01 -2.65414919E-01  5.83203012E+00
  30   30   30     Se   34  --   2.10324408E+02  3.22568148E+01  1.09293062E+00  5.85975387E+00
  31   31   31     Se   34  --   2.33910888E+02  3.26477091E+01 -8.67483933E-01  6.02672957E+00
  32   32   32     Se   34  --   2.43055558E+02  3.24178175E+01  8.46201230E-02  5.98805785E+00
  33   33   33     Se   34  --   1.80824749E+02  3.22984830E+01 -3.09690295E-01  5.86929572E+00
  34   34   34     Se   34  --   1.91171588E+02  4.61342645E+01 -1.24756480E-01  5.74487869E+00
  35   35   35     Hf   72  --   8.42813807E+01  7.44832589E+01 -2.19513331E+01  9.90898679E+00
  36   36   36     Hf   72  --   8.43133575E+01  7.21986474E+01 -1.18762695E+01  9.92161538E+00
  37   37   37     Hf   72  --   8.32675004E+01  6.46106610E+01  3.19281481E-01  9.89555206E+00
------------------------------------------------------------------------------------------------
  Sum                            6.62949438E+03  9.14001436E+02  1.35974565E-12  2.48000001E+02
```

The error bar is the root of the sum of the squares of the two changes in each element's mean. It covers the settings and the choice between these two functionals, and not the choice of how to divide space.

| Element | First run (e) | Lighter settings (e) | HSE06 (e) | ± |
| --- | --- | --- | --- | --- |
| Ca | +1.527 | +1.527 | +1.540 | 0.013 |
| Hf | +2.089 | +2.084 | +2.091 | 0.009 |
| Se | +0.096 | +0.096 | +0.102 | 0.006 |
| S | -0.420 | -0.420 | -0.424 | 0.004 |

Hirshfeld's rule divides space otherwise. It shares the density at each point among the atoms in proportion to their free, neutral densities, and usually gives smaller charges. Here it was applied to the smooth valence density of the first run.

```
* Integrated atomic properties
# Integrable properties 1 to 4
# Id   cp   ncp   Name  Z   mult     Volume            Pop             Lap          electrons
  1    1    1      S    16  --   1.71705544E+02  1.67495641E+01 -3.88001968E-01  6.10411684E+00
  2    2    2      S    16  --   1.86961306E+02  1.67141781E+01 -3.35799616E-01  6.09195259E+00
  3    3    3      S    16  --   1.84054478E+02  1.56390350E+01 -5.57145362E-01  6.07110780E+00
  4    4    4      S    16  --   1.66998678E+02  1.56190733E+01 -5.47839491E-01  6.10625116E+00
  5    5    5      S    16  --   1.44182345E+02  1.57645431E+01 -7.99717521E-01  6.08737549E+00
  6    6    6      S    16  --   1.51379011E+02  1.67277141E+01 -6.47594996E-01  6.05714644E+00
  7    7    7      S    16  --   1.44336566E+02  1.57609925E+01 -7.32888552E-01  6.06431910E+00
  8    8    8      S    16  --   1.67404269E+02  1.59178116E+01 -5.35020273E-01  6.07279531E+00
  9    9    9      S    16  --   1.74602939E+02  1.60021728E+01 -5.81741681E-01  6.11045147E+00
  10   10   10     S    16  --   1.88587781E+02  1.62913389E+01 -1.10322585E-01  6.02648338E+00
  11   11   11     S    16  --   1.53894832E+02  1.60884044E+01 -6.17860884E-01  6.14621586E+00
  12   12   12     S    16  --   1.71948817E+02  1.55535612E+01 -6.60921250E-02  5.97750844E+00
  13   13   13     S    16  --   1.29572493E+02  1.56184561E+01 -3.11310144E-01  5.93063750E+00
  14   14   14     S    16  --   1.62152617E+02  1.59398139E+01 -1.14075415E-01  5.95547138E+00
  15   15   15     S    16  --   1.39649690E+02  1.59343575E+01 -1.18414001E+00  6.24750212E+00
  16   16   16     S    16  --   1.41185006E+02  1.63658330E+01 -1.18498927E+00  6.25692920E+00
  17   17   17     S    16  --   1.91965693E+02  1.57815527E+01 -4.79339035E-02  6.03002656E+00
  18   18   18     S    16  --   1.71904473E+02  1.56661010E+01 -5.89197997E-02  5.94928995E+00
  19   19   19     S    16  --   1.42096071E+02  1.63012542E+01 -4.69266152E-01  5.93476428E+00
  20   20   20     S    16  --   1.64122346E+02  1.60063810E+01 -5.24990796E-01  6.05971328E+00
  21   21   21     S    16  --   1.82549121E+02  1.71707563E+01 -8.54916356E-02  5.99475686E+00
  22   22   22     S    16  --   1.76205075E+02  1.60696852E+01 -1.99379488E-01  5.95779163E+00
  23   23   23     S    16  --   1.51295367E+02  1.62895897E+01 -6.46709476E-01  6.13563388E+00
  24   24   24     S    16  --   1.73545420E+02  1.56135248E+01 -1.79873024E-01  5.93349263E+00
  25   25   25     Ca   20  --   2.13458597E+02  1.94414422E+01  2.46706686E+00  9.79971647E+00
  26   26   26     Ca   20  --   2.09776953E+02  1.92326838E+01  2.42112062E+00  9.84178455E+00
  27   27   27     Se   34  --   2.57628371E+02  5.86385943E+01 -2.86100198E-02  5.98694193E+00
  28   28   28     Se   34  --   2.03304960E+02  3.45146001E+01  3.52772169E-02  5.99128903E+00
  29   29   29     Se   34  --   2.09187624E+02  3.40413430E+01 -1.33128885E-01  5.94259286E+00
  30   30   30     Se   34  --   2.17730254E+02  3.27201458E+01  8.20156628E-02  5.97683773E+00
  31   31   31     Se   34  --   2.34832318E+02  3.28199497E+01  2.44670055E-02  6.01060579E+00
  32   32   32     Se   34  --   2.44605635E+02  3.32212432E+01  3.73478058E-02  5.99623432E+00
  33   33   33     Se   34  --   1.87804756E+02  3.94974640E+01 -1.21180496E-01  5.92695423E+00
  34   34   34     Se   34  --   2.02620444E+02  3.25441771E+01  5.80711160E-02  5.96701292E+00
  35   35   35     Hf   72  --   1.71689837E+02  7.15292799E+01  2.06460225E+00  1.17519903E+01
  36   36   36     Hf   72  --   1.75962684E+02  6.65560768E+01  2.13700536E+00  1.17716436E+01
  37   37   37     Hf   72  --   1.68592008E+02  7.34932906E+01  1.88304967E+00  1.17346628E+01
------------------------------------------------------------------------------------------------
  Sum                            6.62949438E+03  9.33835985E+02  1.04922848E-09  2.48000000E+02
```

critic2 took 19.2 s, reading the grids included, with 16 threads (AMD EPYC).

| Element | Valence | Mean N | Hirshfeld charge (e) | Bader charge (e) |
| --- | --- | --- | --- | --- |
| Ca | 10 | 9.821 | +0.179 | +1.527 |
| Hf | 12 | 11.753 | +0.247 | +2.089 |
| Se | 6 | 5.975 | +0.025 | +0.096 |
| S | 6 | 6.054 | -0.054 | -0.420 |

The nominal charges are oxidation states that were assumed with the composition, and not calculated, so they need not be this structure's. Against them the mean Bader charges are Ca +1.53 for +2 (76%), Hf +2.09 for +4 (52%), Se +0.10 for +4 (2%) and S -0.42 for -2 (21%).

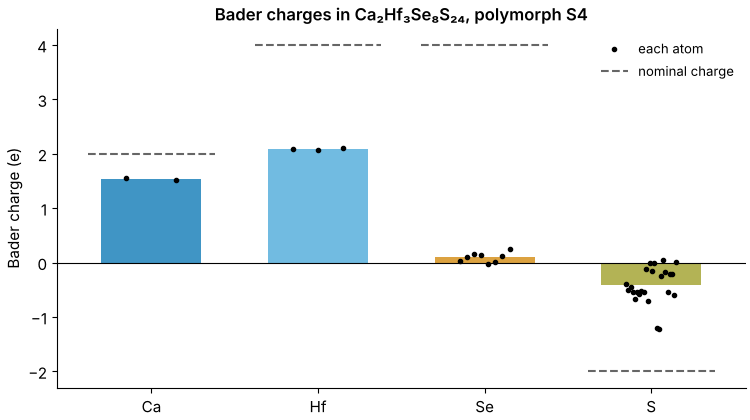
The Bader charge of each atom (dots) and each element's mean (bars), with the assumed nominal charges (dashed).

Neighbours are pairs with no third atom in the sphere that they span, and within 1.2 times either atom's nearest distance, with each distance scaled by the two covalent radii. A contact with under a fifth of the density of the densest one between the same elements is left out, as is one whose line dips twice. Along each pair's straight line the density of all electrons was interpolated, and its least value found. That lies close to the bond critical point of an unbent bond. It is low where closed shells touch, and higher where electrons are shared. Its place divides the distance into two radii.

| Pair | Distance (Å) | In the cell | Least density (e/Å³) | First radius (Å) | Second radius (Å) |
| --- | --- | --- | --- | --- | --- |
| S10–S12 | 1.998 | 1 | 1.138 | 1.00 | 1.00 |
| S14–S18 | 2.015 | 1 | 1.101 | 1.01 | 1.01 |
| S1–S22 | 2.031 | 1 | 1.042 | 1.00 | 1.04 |
| S13–S3 | 2.046 | 1 | 1.009 | 1.06 | 0.98 |
| S12–S23 | 2.060 | 1 | 1.013 | 1.05 | 1.01 |
| S19–S24 | 2.061 | 1 | 1.024 | 1.05 | 1.01 |
| S24–S7 | 2.081 | 1 | 0.980 | 1.06 | 1.02 |
| S4–S9 | 2.087 | 1 | 0.925 | 1.04 | 1.04 |
| S20–S8 | 2.090 | 1 | 0.920 | 1.04 | 1.04 |
| S5–S6 | 2.114 | 1 | 0.895 | 1.06 | 1.06 |
| S18–S19 | 2.127 | 1 | 0.911 | 1.06 | 1.06 |
| S13–S14 | 2.171 | 1 | 0.852 | 1.09 | 1.09 |
| Se7–S2 | 2.154 | 1 | 0.878 | 1.08 | 1.08 |
| Se8–S17 | 2.163 | 1 | 0.886 | 1.06 | 1.10 |
| Se3–S21 | 2.189 | 1 | 0.852 | 1.07 | 1.12 |
| Se2–S21 | 2.204 | 1 | 0.829 | 1.08 | 1.12 |
| Se4–S17 | 2.233 | 1 | 0.793 | 1.09 | 1.14 |
| Se3–S11 | 2.255 | 1 | 0.753 | 1.13 | 1.13 |
| Se8–S22 | 2.292 | 1 | 0.728 | 1.12 | 1.17 |
| Se7–S10 | 2.355 | 1 | 0.643 | 1.18 | 1.18 |
| Se1–Se4 | 2.321 | 1 | 0.720 | 1.16 | 1.16 |
| Se5–Se6 | 2.330 | 1 | 0.707 | 1.17 | 1.17 |
| Se2–Se6 | 2.343 | 1 | 0.695 | 1.17 | 1.17 |
| Se1–Se5 | 2.370 | 1 | 0.667 | 1.19 | 1.19 |
| Hf3–S16 | 2.487 | 1 | 0.505 | 1.19 | 1.29 |
| Hf2–S2 | 2.498 | 1 | 0.510 | 1.20 | 1.30 |
| Hf1–S4 | 2.501 | 1 | 0.491 | 1.20 | 1.30 |
| Hf1–S1 | 2.519 | 1 | 0.479 | 1.21 | 1.31 |
| Hf3–S15 | 2.520 | 1 | 0.475 | 1.21 | 1.31 |
| Hf3–S5 | 2.522 | 1 | 0.472 | 1.21 | 1.31 |
| Hf3–S20 | 2.525 | 1 | 0.469 | 1.21 | 1.31 |
| Hf2–S3 | 2.545 | 1 | 0.456 | 1.22 | 1.32 |
| Hf1–S11 | 2.547 | 1 | 0.448 | 1.22 | 1.32 |
| Hf2–S23 | 2.566 | 1 | 0.456 | 1.23 | 1.33 |
| Hf3–S7 | 2.598 | 1 | 0.420 | 1.25 | 1.35 |
| Hf1–S9 | 2.603 | 1 | 0.397 | 1.25 | 1.35 |
| Hf3–S8 | 2.604 | 1 | 0.391 | 1.25 | 1.35 |
| Hf1–S16 | 2.610 | 1 | 0.398 | 1.25 | 1.36 |
| Hf2–S20 | 2.613 | 1 | 0.382 | 1.25 | 1.36 |
| Hf3–S6 | 2.619 | 1 | 0.375 | 1.26 | 1.36 |
| Hf2–S8 | 2.637 | 1 | 0.371 | 1.27 | 1.37 |
| Hf2–S15 | 2.651 | 1 | 0.373 | 1.27 | 1.38 |
| Hf1–S6 | 2.685 | 1 | 0.338 | 1.26 | 1.42 |
| Hf2–S13 | 2.693 | 1 | 0.308 | 1.27 | 1.43 |
| Hf1–S22 | 2.731 | 1 | 0.305 | 1.28 | 1.45 |
| Hf1–S7 | 2.947 | 1 | 0.186 | 1.36 | 1.59 |
| Hf2–Se7 | 2.815 | 1 | 0.293 | 1.29 | 1.52 |
| Ca2–S4 | 2.752 | 1 | 0.207 | 1.24 | 1.51 |
| Ca2–S9 | 2.759 | 1 | 0.210 | 1.24 | 1.52 |
| Ca1–S11 | 2.774 | 1 | 0.212 | 1.25 | 1.53 |
| Ca2–S23 | 2.783 | 1 | 0.188 | 1.28 | 1.50 |
| Ca2–S16 | 2.825 | 1 | 0.175 | 1.27 | 1.55 |
| Ca1–S16 | 2.844 | 1 | 0.179 | 1.28 | 1.56 |
| Ca1–S15 | 2.846 | 1 | 0.174 | 1.28 | 1.57 |
| Ca2–S15 | 2.858 | 1 | 0.167 | 1.29 | 1.57 |
| Ca2–S5 | 2.891 | 1 | 0.157 | 1.30 | 1.59 |
| Ca1–S5 | 3.005 | 1 | 0.124 | 1.32 | 1.68 |
| Ca1–S3 | 3.084 | 1 | 0.106 | 1.36 | 1.73 |
| Ca2–S19 | 3.104 | 1 | 0.091 | 1.40 | 1.71 |
| Ca1–S7 | 3.162 | 1 | 0.086 | 1.39 | 1.77 |
| Ca1–S19 | 3.237 | 1 | 0.070 | 1.42 | 1.81 |
| Hf1–Hf3 | 3.534 | 1 | 0.132 | 1.73 | 1.80 |
| Hf2–Hf3 | 3.597 | 1 | 0.133 | 1.80 | 1.80 |
| Ca1–Se3 | 3.295 | 1 | 0.088 | 1.42 | 1.88 |

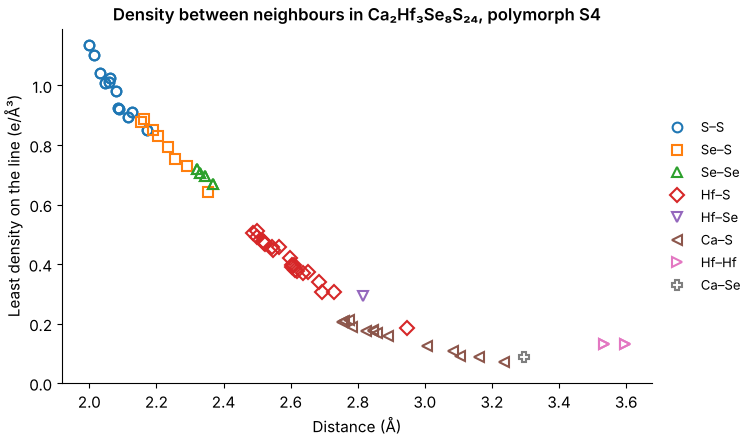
The least electron density on the straight line between each pair of neighbours, against their distance.

This is the density in e/Å³ along the densest contact of each pair of elements, against the share of the way from the first atom to the second.

| Share | S–S, 2.00 Å | Se–S, 2.16 Å | Se–Se, 2.32 Å | Hf–S, 2.50 Å | Hf–Se, 2.82 Å | Ca–S, 2.77 Å | Hf–Hf, 3.60 Å | Ca–Se, 3.29 Å |
| --- | --- | --- | --- | --- | --- | --- | --- | --- |
| 0.15 | 17 | 38.9 | 30 | 36.3 | 21.6 | 5.79 | 8.63 | 4.72 |
| 0.20 | 4.44 | 11.5 | 8.07 | 11.3 | 7.43 | 3.79 | 2.87 | 2.35 |
| 0.25 | 1.88 | 3.73 | 2.69 | 5.13 | 3.17 | 1.96 | 0.954 | 0.945 |
| 0.30 | 1.42 | 1.75 | 1.4 | 2.46 | 1.36 | 0.921 | 0.359 | 0.362 |
| 0.35 | 1.3 | 1.19 | 1.01 | 1.23 | 0.629 | 0.443 | 0.191 | 0.156 |
| 0.40 | 1.21 | 0.991 | 0.842 | 0.713 | 0.365 | 0.257 | 0.146 | 0.0949 |
| 0.45 | 1.16 | 0.906 | 0.751 | 0.534 | 0.295 | 0.212 | 0.135 | 0.0902 |
| 0.50 | 1.14 | 0.887 | 0.72 | 0.517 | 0.312 | 0.242 | 0.133 | 0.113 |
| 0.55 | 1.16 | 0.924 | 0.748 | 0.595 | 0.381 | 0.322 | 0.135 | 0.16 |
| 0.60 | 1.22 | 1.01 | 0.836 | 0.742 | 0.497 | 0.456 | 0.145 | 0.241 |
| 0.65 | 1.31 | 1.13 | 1 | 0.947 | 0.676 | 0.658 | 0.186 | 0.373 |
| 0.70 | 1.44 | 1.27 | 1.39 | 1.19 | 0.938 | 0.925 | 0.345 | 0.585 |
| 0.75 | 1.9 | 1.55 | 2.69 | 1.43 | 1.42 | 1.23 | 0.924 | 0.922 |
| 0.80 | 4.45 | 3.06 | 8.07 | 1.94 | 3.15 | 1.57 | 2.82 | 1.69 |
| 0.85 | 17 | 12 | 30 | 6.03 | 12.9 | 3.66 | 8.59 | 5.91 |

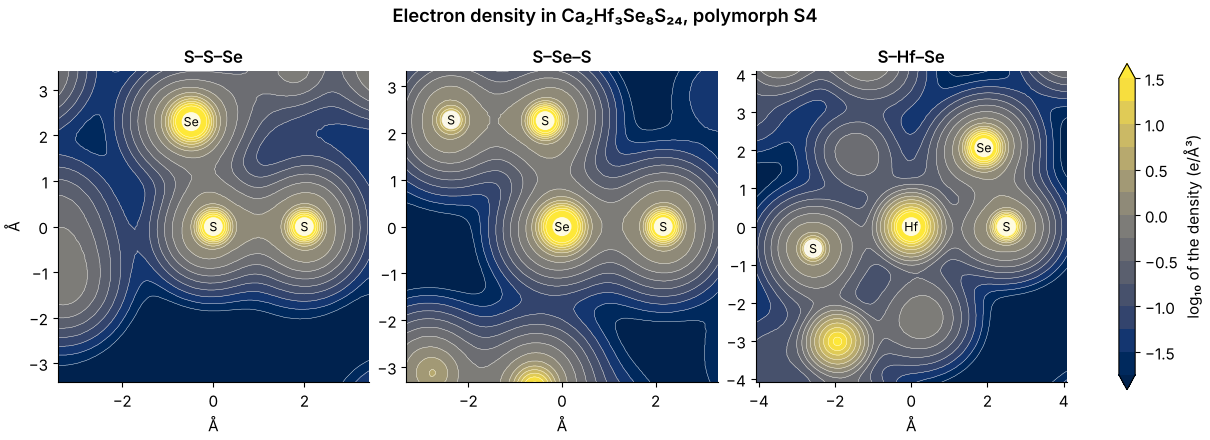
The density of all electrons in planes through S–S–Se, S–Se–S and S–Hf–Se, with contours a quarter of a decade apart. Atoms within 0.35 Å of a plane are labelled.

The electron localisation function, ELF, is near 1 where electrons pair, 0.5 in a uniform gas, and near 0 between closed shells. It was found from the smooth valence orbitals on a grid of 50×54×90 points, so it is only qualitative near a nucleus, and means nothing inside the cores. These are its values along the same lines.

| Share | S–S | Se–S | Se–Se | Hf–S | Hf–Se | Ca–S | Hf–Hf | Ca–Se |
| --- | --- | --- | --- | --- | --- | --- | --- | --- |
| 0.25 | 0.54 | 0.63 | 0.69 | 0.85 | 0.81 | 0.84 | 0.45 | 0.77 |
| 0.30 | 0.69 | 0.70 | 0.74 | 0.74 | 0.58 | 0.68 | 0.12 | 0.41 |
| 0.35 | 0.78 | 0.75 | 0.78 | 0.47 | 0.27 | 0.35 | 0.06 | 0.08 |
| 0.40 | 0.81 | 0.77 | 0.78 | 0.27 | 0.12 | 0.10 | 0.08 | 0.03 |
| 0.45 | 0.82 | 0.78 | 0.78 | 0.27 | 0.18 | 0.12 | 0.10 | 0.07 |
| 0.50 | 0.83 | 0.79 | 0.77 | 0.46 | 0.41 | 0.38 | 0.11 | 0.22 |
| 0.55 | 0.83 | 0.80 | 0.77 | 0.70 | 0.65 | 0.70 | 0.10 | 0.45 |
| 0.60 | 0.82 | 0.81 | 0.78 | 0.83 | 0.79 | 0.86 | 0.07 | 0.65 |
| 0.65 | 0.79 | 0.80 | 0.77 | 0.87 | 0.84 | 0.89 | 0.05 | 0.77 |
| 0.70 | 0.72 | 0.75 | 0.74 | 0.87 | 0.86 | 0.90 | 0.10 | 0.84 |
| 0.75 | 0.58 | 0.63 | 0.68 | 0.83 | 0.85 | 0.88 | 0.40 | 0.87 |

| Pair | Mean ELF where the density is least |
| --- | --- |
| S–S | 0.80 |
| Se–S | 0.77 |
| Se–Se | 0.76 |
| Hf–S | 0.31 |
| Hf–Se | 0.22 |
| Ca–S | 0.08 |
| Hf–Hf | 0.14 |
| Ca–Se | 0.04 |

Its maxima above 0.6 that lie over 0.45 Å from every nucleus mark bonding pairs, lone pairs, or the closed outer shell of an anion or a cation. One this close to a heavy atom can lie inside its core. In a void with almost no density the function is unreliable. Those over 0.5 Å beyond the nearest atom's covalent radius aren't listed. This is the highest beside each site.

| Nearest site | ELF | Fractional position | Distance (Å) | Next nearest | Its distance (Å) |
| --- | --- | --- | --- | --- | --- |
| Se8 | 0.96 | 0.980 0.889 0.089 | 0.86 | S17 | 2.56 |
| S24 | 0.96 | 0.640 0.315 0.411 | 0.92 | S7 | 2.44 |
| S13 | 0.96 | 0.740 0.963 0.578 | 0.83 | S3 | 2.42 |
| Se3 | 0.96 | 0.840 0.037 0.211 | 0.88 | S11 | 2.53 |
| S22 | 0.96 | 0.300 0.574 0.089 | 0.90 | S1 | 2.52 |
| S12 | 0.96 | 0.080 0.074 0.800 | 0.81 | S10 | 2.40 |
| Se4 | 0.96 | 0.780 0.648 0.111 | 0.89 | S17 | 2.53 |
| S19 | 0.96 | 0.860 0.278 0.533 | 0.89 | Ca2 | 2.29 |
| S14 | 0.96 | 0.920 0.019 0.689 | 0.88 | S18 | 2.40 |
| S18 | 0.96 | 0.600 0.259 0.678 | 0.81 | S14 | 2.32 |
| S10 | 0.96 | 0.360 0.204 0.833 | 0.82 | S12 | 2.39 |
| Se1 | 0.96 | 0.020 0.352 0.067 | 0.85 | Se5 | 2.59 |
| Se6 | 0.96 | 0.540 0.352 0.000 | 0.83 | Se5 | 2.61 |
| Se2 | 0.95 | 0.660 0.963 0.056 | 0.92 | S21 | 2.55 |
| Se7 | 0.95 | 0.540 0.852 0.911 | 0.88 | S2 | 2.55 |
| Se5 | 0.95 | 0.860 0.389 0.900 | 0.96 | Se6 | 2.69 |
| S17 | 0.95 | 0.020 0.685 0.944 | 0.86 | Se8 | 2.54 |
| S21 | 0.95 | 0.480 0.167 0.189 | 0.90 | Se3 | 2.52 |
| S9 | 0.95 | 0.040 0.370 0.244 | 0.82 | S4 | 2.49 |
| S20 | 0.95 | 0.060 0.704 0.711 | 0.85 | S8 | 2.53 |
| S8 | 0.95 | 0.360 0.463 0.711 | 0.86 | S20 | 2.56 |
| S6 | 0.95 | 0.180 0.000 0.311 | 0.84 | S5 | 2.53 |
| S7 | 0.94 | 0.560 0.630 0.378 | 0.86 | S24 | 2.41 |
| S23 | 0.94 | 0.320 0.204 0.644 | 0.88 | S12 | 2.45 |
| S4 | 0.94 | 0.380 0.296 0.278 | 0.80 | S9 | 2.57 |
| S2 | 0.94 | 0.300 0.667 0.911 | 0.82 | Se7 | 2.67 |
| S11 | 0.94 | 0.800 0.704 0.244 | 0.83 | Se3 | 2.64 |
| S5 | 0.94 | 0.980 0.056 0.456 | 0.81 | Ca2 | 2.18 |
| S3 | 0.94 | 0.780 0.648 0.633 | 0.81 | S13 | 2.44 |
| S1 | 0.94 | 0.480 0.704 0.178 | 0.91 | S22 | 2.52 |
| S15 | 0.91 | 0.520 0.907 0.478 | 0.89 | Ca1 | 2.06 |
| S16 | 0.90 | 0.100 0.426 0.511 | 0.91 | Ca2 | 2.03 |
| Hf1 | 0.88 | 0.160 0.611 0.278 | 0.53 | S22 | 2.26 |
| Hf2 | 0.87 | 0.420 0.852 0.656 | 0.55 | S15 | 2.11 |
| Hf3 | 0.87 | 0.280 0.685 0.533 | 0.55 | S8 | 2.11 |
| Ca1 | 0.87 | 0.720 0.685 0.467 | 0.59 | S7 | 2.69 |
| Ca2 | 0.87 | 0.200 0.222 0.489 | 0.62 | S23 | 2.46 |

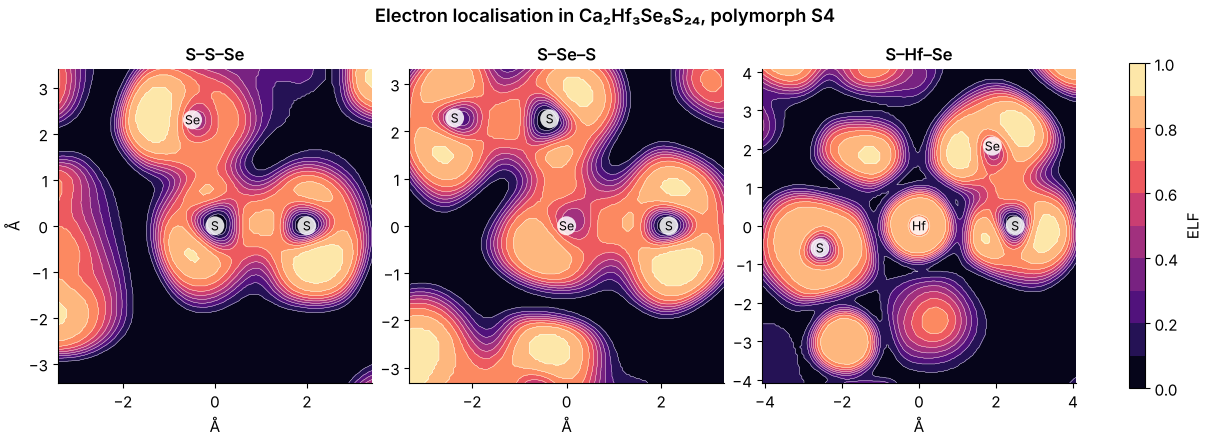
The electron localisation function of the valence electrons in planes through S–S–Se, S–Se–S and S–Hf–Se. Atoms within 0.35 Å of a plane are labelled, and values inside their cores mean nothing. Any specks or ragged edges where the density is low are numerical noise.

VASP averages an electron's electrostatic energy in the smooth density over a small sphere round each nucleus. Between atoms of one element, a lower energy tends to bind the core electrons more tightly. It isn't a core level, which also feels exchange and correlation, and the true shape of the atom's own shells inside its sphere. So calculated core levels can split by more or less. These are VASP's values in eV, with the atoms in order of atomic number.

```
 average (electrostatic) potential at core
       1-141.5663       2-141.6840       3-142.2130       4-141.4172       5-141.9365
       6-141.8923       7-141.9900       8-141.9773       9-141.3374      10-142.3382
      11-141.2376      12-142.7680      13-143.4491      14-143.2400      15-140.7035
      16-140.5238      17-142.2572      18-143.3653      19-143.3554      20-142.0803
      21-142.2315      22-142.5500      23-141.4737      24-143.0712      25-101.0937
      26-100.4858      27 -59.9773      28 -60.0597      29 -60.1990      30 -60.0095
      31 -59.9722      32 -60.0115      33 -60.6570      34 -60.0580      35 -95.8289
      36 -96.0256      37 -95.9598
```

| Site | Energy at the core (eV) | Below the element's mean (eV) | Madelung potential of the Bader charges (V) | Of the nominal charges (V) |
| --- | --- | --- | --- | --- |
| Ca1 | -101.094 | +0.30 | -9.11 | -45.48 |
| Ca2 | -100.486 | -0.30 | -9.86 | -55.09 |
| Hf1 | -95.829 | -0.11 | -14.19 | -42.40 |
| Hf2 | -96.026 | +0.09 | -13.06 | -54.76 |
| Hf3 | -95.960 | +0.02 | -13.40 | -67.25 |
| Se1 | -59.977 | -0.14 | -2.04 | +32.20 |
| Se2 | -60.060 | -0.06 | -2.89 | +24.16 |
| Se3 | -60.199 | +0.08 | -2.59 | -13.16 |
| Se4 | -60.010 | -0.11 | -3.10 | +23.97 |
| Se5 | -59.972 | -0.15 | -1.37 | +28.72 |
| Se6 | -60.011 | -0.11 | -1.77 | +28.05 |
| Se7 | -60.657 | +0.54 | -0.82 | -13.68 |
| Se8 | -60.058 | -0.06 | -3.68 | +9.66 |
| S1 | -141.566 | -0.54 | +2.91 | +30.37 |
| S2 | -141.684 | -0.43 | +4.52 | +34.35 |
| S3 | -142.213 | +0.10 | +5.96 | -14.65 |
| S4 | -141.417 | -0.69 | +4.95 | -0.08 |
| S5 | -141.936 | -0.17 | +8.25 | -15.12 |
| S6 | -141.892 | -0.22 | +6.25 | +3.83 |
| S7 | -141.990 | -0.12 | +7.75 | -14.36 |
| S8 | -141.977 | -0.13 | +6.56 | -15.66 |
| S9 | -141.337 | -0.77 | +4.35 | +7.12 |
| S10 | -142.338 | +0.23 | -0.46 | +26.85 |
| S11 | -141.238 | -0.87 | +7.29 | +27.54 |
| S12 | -142.768 | +0.66 | -1.63 | -4.36 |
| S13 | -143.449 | +1.34 | +2.69 | -29.15 |
| S14 | -143.240 | +1.13 | – | -22.31 |
| S15 | -140.703 | -1.41 | +14.83 | -14.27 |
| S16 | -140.524 | -1.59 | +15.01 | -14.21 |
| S17 | -142.257 | +0.15 | +0.16 | +58.12 |
| S18 | -143.365 | +1.25 | -0.68 | -29.16 |
| S19 | -143.355 | +1.24 | +2.71 | -39.34 |
| S20 | -142.080 | -0.03 | +6.84 | -14.92 |
| S21 | -142.232 | +0.12 | -0.49 | +46.10 |
| S22 | -142.550 | +0.44 | +0.58 | +41.01 |
| S23 | -141.474 | -0.64 | +7.05 | -21.74 |
| S24 | -143.071 | +0.96 | -0.53 | -33.77 |

The Madelung potentials are Ewald sums over point charges at the other nuclei. A higher one binds electrons more tightly, but it leaves out the atom's own charge and the shapes of its neighbours, so it need not follow small shifts. Their energy, E = ½ Σ qV, is -2.63 eV per atom with the Bader charges and -4.91 with the nominal ones.

## Thermal expansion and heat capacity of polymorph S4

The phonons here are calculated in the learned interatomic potential that was used for the structure search.

A harmonic crystal doesn't expand. A real one does because its frequencies change with strain, so that straining it can lower the phonons' free energy at the cost of some elastic energy. Two routes are taken. The first expands to first order about the static structure, which gives every direction. The second finds the least of the free energy over several volumes, which also gives the bulk modulus against temperature, but it keeps the static shape of the cell at each volume. Neither includes the change of frequency that the phonons' own amplitudes bring.

### Polymorph S4

The structure (P1, 37 atoms) was taken from DFT and relaxed again in the learned potential, since phonons need a structure at rest in the forces that are used. Its volume went from 26.551 to 26.204 Å³ per atom, a change of −1.3%, and the furthest that an atom moved within the cell was 0.096 Å. The conventional cell is then a = 8.169, b = 8.672 and c = 14.818 Å, with α = 73.8°, β = 83.2° and γ = 74.4°.

The force constants come from moving each of the 37 atoms of the primitive cell by ±0.02 Å along three axes, in a supercell of 1554 atoms whose shortest repeat is 36.7 Å. On a mesh of 10×10×6 wave vectors, which avoids Γ, the frequencies reach 15.92 THz and average 6.33 THz. The lowest is 0.10 THz, so none is imaginary.

The mesh's modes are spread as follows, per atom of the crystal. Each mode is divided among the elements by their shares of its kinetic energy.

| Frequency (THz) | All | S | Ca | Se | Hf |
| --- | --- | --- | --- | --- | --- |
| 0.00 to 0.53 | 0.0492 | 0.0158 | 0.0009 | 0.0258 | 0.0068 |
| 0.53 to 1.06 | 0.1310 | 0.0314 | 0.0017 | 0.0808 | 0.0171 |
| 1.06 to 1.59 | 0.1786 | 0.0722 | 0.0043 | 0.0742 | 0.0278 |
| 1.59 to 2.12 | 0.1791 | 0.0843 | 0.0049 | 0.0659 | 0.0241 |
| 2.12 to 2.65 | 0.1848 | 0.0903 | 0.0101 | 0.0532 | 0.0312 |
| 2.65 to 3.19 | 0.1557 | 0.0813 | 0.0175 | 0.0311 | 0.0258 |
| 3.19 to 3.72 | 0.2021 | 0.1034 | 0.0208 | 0.0526 | 0.0253 |
| 3.72 to 4.25 | 0.1068 | 0.0585 | 0.0145 | 0.0272 | 0.0066 |
| 4.25 to 4.78 | 0.1348 | 0.0745 | 0.0097 | 0.0390 | 0.0116 |
| 4.78 to 5.31 | 0.1117 | 0.0742 | 0.0104 | 0.0204 | 0.0067 |
| 5.31 to 5.84 | 0.0744 | 0.0579 | 0.0112 | 0.0021 | 0.0032 |
| 5.84 to 6.37 | 0.0865 | 0.0695 | 0.0060 | 0.0074 | 0.0036 |
| 6.37 to 6.90 | 0.1048 | 0.0915 | 0.0067 | 0.0019 | 0.0047 |
| 6.90 to 7.43 | 0.1568 | 0.1329 | 0.0131 | 0.0041 | 0.0068 |
| 7.43 to 7.96 | 0.1419 | 0.1006 | 0.0065 | 0.0280 | 0.0068 |
| 7.96 to 8.49 | 0.2130 | 0.1076 | 0.0163 | 0.0798 | 0.0093 |
| 8.49 to 9.02 | 0.1166 | 0.0997 | 0.0023 | 0.0016 | 0.0130 |
| 9.02 to 9.56 | 0.1092 | 0.0911 | 0.0017 | 0.0057 | 0.0107 |
| 9.56 to 10.09 | 0.0226 | 0.0186 | 0.0028 | 0.0004 | 0.0008 |
| 10.09 to 10.62 | 0.0270 | 0.0256 | 0.0005 | 0.0000 | 0.0009 |
| 10.62 to 11.15 | 0.0270 | 0.0201 | 0.0000 | 0.0069 | 0.0000 |
| 11.15 to 11.68 | 0.0811 | 0.0595 | 0.0000 | 0.0214 | 0.0001 |
| 11.68 to 12.21 | 0.0541 | 0.0410 | 0.0000 | 0.0130 | 0.0000 |
| 12.21 to 12.74 | 0.0270 | 0.0270 | 0.0000 | 0.0000 | 0.0000 |
| 13.27 to 13.80 | 0.0541 | 0.0479 | 0.0000 | 0.0059 | 0.0002 |
| 13.80 to 14.33 | 0.0270 | 0.0270 | 0.0000 | 0.0000 | 0.0000 |
| 14.33 to 14.86 | 0.0541 | 0.0539 | 0.0000 | 0.0000 | 0.0001 |
| 14.86 to 15.40 | 0.1081 | 0.1078 | 0.0001 | 0.0001 | 0.0001 |
| 15.40 to 15.93 | 0.0811 | 0.0809 | 0.0000 | 0.0000 | 0.0002 |

#### Heat capacity and entropy

With x = hν/kT, a mode adds k·x²eˣ/(eˣ − 1)² to the heat capacity, k[x/(eˣ − 1) − ln(1 − e⁻ˣ)] to the entropy, and hν/2 + kT ln(1 − e⁻ˣ) to the free energy. These are averaged over the mesh, and given per atom. The mean square frequency is 57.92 THz², which corresponds to a Debye temperature of (h/k)·√(5⟨ν²⟩/3) = 472 K.

| T (K) | Free energy (meV) | Energy (meV) | Entropy (k) | Cv (k) | Cv (J/(g K)) |
| --- | --- | --- | --- | --- | --- |
| 0 | 39.28 | 39.28 | 0.0000 | 0.0000 | 0.0000 |
| 30 | 38.97 | 39.82 | 0.3297 | 0.5124 | 0.0782 |
| 40 | 38.61 | 40.35 | 0.5050 | 0.7133 | 0.1088 |
| 50 | 38.10 | 41.05 | 0.6843 | 0.8983 | 0.1370 |
| 75 | 36.14 | 43.44 | 1.1281 | 1.3061 | 0.1992 |
| 100 | 33.25 | 46.62 | 1.5514 | 1.6407 | 0.2503 |
| 125 | 29.48 | 50.45 | 1.9472 | 1.9058 | 0.2907 |
| 150 | 24.88 | 54.79 | 2.3137 | 2.1123 | 0.3222 |
| 200 | 13.48 | 64.56 | 2.9638 | 2.3972 | 0.3656 |
| 250 | −0.52 | 75.29 | 3.5190 | 2.5722 | 0.3923 |
| 300 | −16.74 | 86.63 | 3.9986 | 2.6840 | 0.4094 |
| 350 | −34.89 | 98.37 | 4.4183 | 2.7585 | 0.4208 |
| 400 | −54.74 | 110.37 | 4.7902 | 2.8101 | 0.4286 |
| 450 | −76.11 | 122.56 | 5.1234 | 2.8471 | 0.4343 |
| 500 | −98.85 | 134.89 | 5.4249 | 2.8745 | 0.4385 |
| 600 | −147.93 | 159.83 | 5.9525 | 2.9112 | 0.4441 |
| 700 | −201.22 | 185.03 | 6.4031 | 2.9340 | 0.4475 |
| 800 | −258.13 | 210.38 | 6.7960 | 2.9491 | 0.4498 |
| 900 | −318.22 | 235.84 | 7.1440 | 2.9596 | 0.4514 |
| 1000 | −381.15 | 261.38 | 7.4562 | 2.9672 | 0.4526 |

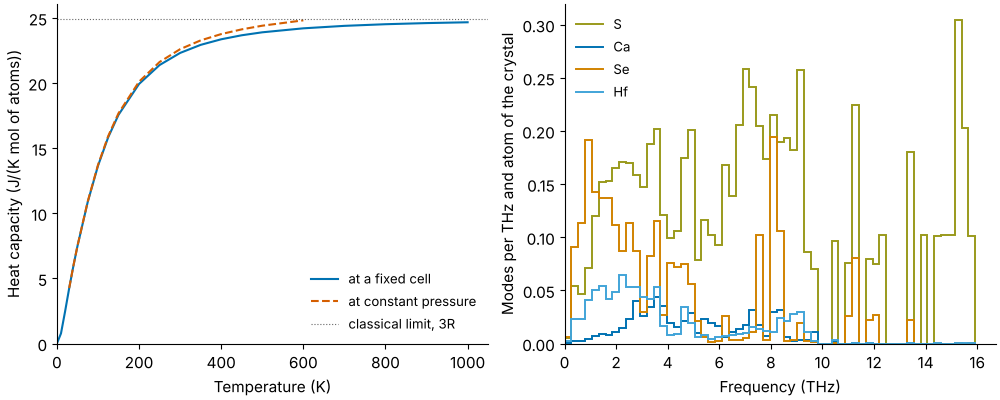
The lattice's heat capacity in S4 (left), and the density of the phonons from which it comes, divided among the elements by their shares of each mode's kinetic energy (right). The curve at constant pressure ends before the strain from warming passes 1.7% in the mean or 3% in one direction.

#### Stiffness

The cell was strained by ±0.6% in each of the six Voigt directions, with shears as engineering strains, and its atoms were relaxed each time. x, y and z are the Cartesian axes in which the conventional cell's unit vectors are a = (1.000, 0.000, 0.000), b = (0.270, 0.963, 0.000), c = (0.118, 0.257, 0.959). Stresses are in GPa, and positive in tension.

| Strain | xx | yy | zz | yz | xz | xy | Energy (meV/atom) | Largest shift (Å) |
| --- | --- | --- | --- | --- | --- | --- | --- | --- |
| +xx | 0.174 | 0.053 | 0.075 | 0.019 | 0.001 | 0.011 | 0.087 | 0.024 |
| −xx | −0.185 | −0.056 | −0.080 | −0.020 | −0.001 | −0.012 | 0.090 | 0.025 |
| +yy | 0.054 | 0.160 | 0.057 | 0.005 | −0.013 | −0.003 | 0.080 | 0.021 |
| −yy | −0.056 | −0.170 | −0.061 | −0.006 | 0.015 | 0.002 | 0.083 | 0.021 |
| +zz | 0.075 | 0.056 | 0.121 | 0.015 | 0.012 | −0.005 | 0.061 | 0.027 |
| −zz | −0.080 | −0.061 | −0.133 | −0.017 | −0.013 | 0.004 | 0.064 | 0.026 |
| +yz | 0.019 | 0.005 | 0.015 | 0.037 | −0.002 | 0.003 | 0.018 | 0.027 |
| −yz | −0.020 | −0.006 | −0.017 | −0.037 | 0.001 | −0.003 | 0.019 | 0.027 |
| +xz | 0.000 | −0.014 | 0.011 | −0.002 | 0.065 | 0.016 | 0.033 | 0.015 |
| −xz | −0.002 | 0.014 | −0.013 | 0.001 | −0.065 | −0.017 | 0.033 | 0.014 |
| +xy | 0.011 | −0.004 | −0.005 | 0.003 | 0.016 | 0.037 | 0.018 | 0.022 |
| −xy | −0.012 | 0.002 | 0.005 | −0.003 | −0.016 | −0.036 | 0.018 | 0.022 |

Each column of the stiffness is the difference between two such stresses over 0.012. So C₁₁ = (0.174 − (−0.185))/0.012 = 29.9 GPa. Making the matrix symmetric and giving it the relaxed structure's symmetry changes no entry by more than 0.1 GPa.

| C (GPa) | xx | yy | zz | yz | xz | xy |
| --- | --- | --- | --- | --- | --- | --- |
| xx | 29.9 | 9.1 | 12.9 | 3.3 | 0.2 | 2.0 |
| yy | 9.1 | 27.5 | 9.8 | 0.9 | −2.4 | −0.5 |
| zz | 12.9 | 9.8 | 21.1 | 2.7 | 2.1 | −0.8 |
| yz | 3.3 | 0.9 | 2.7 | 6.2 | −0.2 | 0.5 |
| xz | 0.2 | −2.4 | 2.1 | −0.2 | 10.9 | 2.7 |
| xy | 2.0 | −0.5 | −0.8 | 0.5 | 2.7 | 6.1 |

Its least eigenvalue is 3.9 GPa, so it resists every strain. Its inverse is the compliance S, and one over the sum of S's upper left nine entries is the static bulk modulus under even pressure, 14.7 GPa.

#### Grüneisen parameters

The force constants were calculated again in each of the twelve strained cells. A mode with eigenvector e and angular frequency ω then has γᵢ = −⟨e|∂D/∂εᵢ|e⟩/(2ω²) = −∂ln ω/∂εᵢ, where D is the dynamical matrix, and its volume parameter is the mean of γ along x, y and z. The optical modes at Γ are these. Modes within 0.005 THz share their mean. No separate long-range electric term is added to the phonons, so the splitting of longitudinal from transverse optical modes is missing at Γ and rough near it.

| Mode | THz | Mostly | γ xx | γ yy | γ zz | γ volume |
| --- | --- | --- | --- | --- | --- | --- |
| 4 | 0.69 | Se 81% | 0.36 | 3.34 | −0.06 | 1.21 |
| 5 | 0.77 | Se 52% | 0.92 | 1.39 | 2.02 | 1.44 |
| 6 | 0.93 | Se 71% | −0.87 | 1.10 | −0.26 | −0.01 |
| 7 | 1.00 | Se 80% | 2.97 | 1.21 | 2.25 | 2.14 |
| 8 | 1.09 | Se 56% | 1.24 | 1.44 | 0.20 | 0.96 |
| 9 | 1.23 | S 50% | −0.39 | 1.40 | 1.50 | 0.84 |
| 10 | 1.25 | Se 46% | 0.39 | 0.59 | 1.62 | 0.87 |
| 11 | 1.39 | S 55% | 1.51 | 1.31 | 2.45 | 1.76 |
| 12 | 1.41 | S 42% | 0.70 | 1.45 | 0.41 | 0.85 |
| 13 | 1.50 | Se 57% | 1.31 | 2.22 | 1.94 | 1.82 |
| 14 | 1.56 | Se 58% | 1.50 | 1.64 | 2.28 | 1.80 |
| 15 | 1.73 | S 56% | 0.92 | 0.66 | 1.79 | 1.12 |
| 16 | 1.76 | Se 52% | 1.30 | 1.39 | 1.62 | 1.44 |
| 17 | 1.84 | S 75% | 2.87 | 1.16 | 1.75 | 1.92 |
| 18 | 1.97 | Se 68% | 1.66 | 0.77 | 2.17 | 1.53 |
| 19 | 2.02 | Se 39% | 1.39 | 0.62 | 1.78 | 1.26 |
| 20 | 2.09 | S 68% | 2.77 | 1.67 | 3.15 | 2.53 |
| 21 | 2.13 | S 39% | 0.73 | 0.87 | 1.11 | 0.90 |
| 22 | 2.24 | S 55% | 1.42 | 0.83 | 1.47 | 1.24 |
| 23 | 2.33 | S 69% | 1.55 | 1.21 | 1.02 | 1.26 |
| 24 | 2.38 | S 64% | 1.39 | 1.45 | 0.50 | 1.11 |
| 25 | 2.43 | S 38% | 0.83 | 0.40 | 1.25 | 0.83 |
| 26 | 2.47 | S 41% | 0.86 | 0.51 | 0.92 | 0.76 |
| 27 | 2.59 | Se 52% | 0.05 | 0.23 | 1.44 | 0.57 |
| 28 | 2.72 | S 39% | 2.38 | 1.05 | 0.80 | 1.41 |
| 29 | 2.77 | S 60% | 0.24 | 1.01 | 1.05 | 0.77 |
| 30 | 2.81 | S 34% | 1.07 | 0.61 | 0.40 | 0.70 |
| 31 | 2.87 | S 66% | 0.36 | 1.11 | 0.83 | 0.77 |
| 32 | 3.04 | S 58% | 0.50 | 1.18 | 0.99 | 0.89 |
| 33 | 3.14 | S 53% | 1.42 | 0.35 | 0.36 | 0.71 |
| 34 | 3.31 | S 46% | 1.22 | 0.56 | 0.33 | 0.70 |
| 35 | 3.36 | S 61% | −0.05 | 0.50 | 0.32 | 0.25 |
| 36 | 3.45 | S 48% | 0.34 | 0.54 | 0.55 | 0.48 |
| 37 | 3.47 | S 47% | 0.55 | 0.81 | 0.52 | 0.62 |
| 38 | 3.50 | S 78% | 0.36 | 1.35 | 0.45 | 0.72 |
| 39 | 3.61 | Se 41% | 0.50 | 0.36 | 0.54 | 0.47 |
| 40 | 3.71 | Se 43% | 0.79 | 0.71 | 0.64 | 0.71 |
| 41 | 3.72 | S 59% | −0.24 | 0.13 | 0.82 | 0.24 |
| 42 | 3.93 | S 63% | 1.35 | 0.62 | 0.42 | 0.79 |
| 43 | 4.05 | S 78% | 0.70 | 0.47 | 0.04 | 0.40 |
| 44 | 4.12 | Se 65% | 0.40 | 0.34 | 0.37 | 0.37 |
| 45 | 4.41 | S 54% | 0.48 | 0.36 | 0.50 | 0.45 |
| 46 | 4.46 | S 48% | 0.35 | 0.44 | 0.57 | 0.45 |
| 47 | 4.57 | S 54% | 0.81 | 0.44 | 0.48 | 0.58 |
| 48 | 4.67 | S 53% | 0.64 | 0.39 | 0.57 | 0.53 |
| 49 | 4.80 | S 70% | 0.98 | 0.23 | 0.57 | 0.59 |
| 50 | 4.84 | S 66% | 0.40 | 0.05 | 0.41 | 0.29 |
| 51 | 4.91 | S 77% | 0.89 | −0.02 | 0.26 | 0.38 |
| 52 | 4.99 | S 47% | 1.14 | 0.44 | 0.41 | 0.67 |
| 53 | 5.25 | S 73% | 0.55 | 0.51 | 0.73 | 0.60 |
| 54 | 5.43 | S 87% | 0.55 | 0.53 | 0.14 | 0.41 |
| 55 | 5.71 | S 90% | 1.28 | 0.92 | 0.34 | 0.84 |
| 56 | 5.86 | S 58% | 0.71 | 2.48 | 0.23 | 1.14 |
| 57 | 5.99 | S 75% | 0.82 | 1.06 | 0.34 | 0.74 |
| 58 | 6.16 | S 83% | 0.07 | 0.52 | 0.83 | 0.48 |
| 59 | 6.27 | S 78% | 0.01 | 0.29 | 0.61 | 0.30 |
| 60 | 6.38 | S 88% | 0.62 | 0.59 | 0.16 | 0.46 |
| 61 | 6.63 | S 87% | 0.29 | 0.37 | 0.30 | 0.32 |
| 62 | 6.85 | S 91% | 0.56 | 0.33 | 0.18 | 0.36 |
| 63 | 6.89 | S 80% | 0.77 | 0.88 | 0.36 | 0.67 |
| 64 | 6.96 | S 92% | 0.73 | 0.57 | 0.36 | 0.55 |
| 65 | 6.99 | S 90% | 0.54 | 0.77 | 0.24 | 0.52 |
| 66 | 7.13 | S 86% | 0.39 | 0.91 | 0.24 | 0.51 |
| 67 | 7.32 | S 76% | 0.20 | 0.43 | 0.23 | 0.28 |
| 68 | 7.33 | S 82% | 0.01 | 0.46 | 0.30 | 0.26 |
| 69 | 7.40 | S 79% | 0.34 | 0.66 | 0.31 | 0.44 |
| 70 | 7.52 | Se 56% | 0.36 | 0.18 | 0.10 | 0.21 |
| 71 | 7.52 | S 57% | 0.36 | 0.18 | 0.10 | 0.21 |
| 72 | 7.56 | S 82% | 0.34 | 0.26 | 0.21 | 0.27 |
| 73 | 7.80 | S 94% | 0.23 | 0.45 | 0.28 | 0.32 |
| 74 | 7.84 | S 87% | 0.34 | 0.21 | 0.25 | 0.27 |
| 75 | 7.98 | S 78% | 0.75 | 0.72 | 0.22 | 0.56 |
| 76 | 8.00 | Se 89% | 0.15 | 0.11 | 0.15 | 0.14 |
| 77 | 8.13 | S 88% | 0.53 | 0.72 | 0.32 | 0.52 |
| 78 | 8.20 | Se 93% | 0.12 | 0.16 | 0.22 | 0.17 |
| 79 | 8.27 | S 81% | 0.55 | 0.34 | 0.24 | 0.38 |
| 80 | 8.33 | S 45% | 0.18 | 0.26 | 0.43 | 0.29 |
| 81 | 8.35 | S 67% | 0.56 | 0.29 | 0.19 | 0.35 |
| 82 | 8.37 | Se 50% | 0.33 | 0.13 | 0.31 | 0.26 |
| 83 | 8.61 | S 88% | 0.46 | 0.21 | 0.25 | 0.31 |
| 84 | 8.73 | S 89% | 0.43 | 0.34 | 0.42 | 0.40 |
| 85 | 8.81 | S 83% | 0.40 | 0.31 | 0.25 | 0.32 |
| 86 | 8.91 | S 85% | 0.27 | 0.45 | 0.32 | 0.35 |
| 87 | 9.04 | S 85% | 0.26 | 0.45 | 0.28 | 0.33 |
| 88 | 9.08 | S 86% | 0.32 | 0.12 | 0.24 | 0.23 |
| 89 | 9.14 | S 81% | 0.00 | 0.11 | 0.27 | 0.13 |
| 90 | 9.21 | S 83% | 0.42 | 0.33 | 0.29 | 0.35 |
| 91 | 9.56 | S 82% | 0.16 | 0.12 | 0.59 | 0.29 |
| 92 | 10.42 | S 96% | 0.67 | 1.50 | 0.06 | 0.74 |
| 93 | 10.90 | S 75% | 0.32 | 0.14 | 0.14 | 0.20 |
| 94 | 11.18 | S 73% | 0.15 | 0.02 | 0.18 | 0.11 |
| 95 | 11.26 | S 74% | 0.26 | 0.28 | 0.54 | 0.36 |
| 96 | 11.34 | S 74% | 0.12 | −0.01 | 0.27 | 0.13 |
| 97 | 11.71 | S 78% | 0.17 | 0.09 | 0.22 | 0.16 |
| 98 | 11.96 | S 74% | 0.00 | −0.12 | 0.27 | 0.05 |
| 99 | 12.33 | S 100% | 0.10 | 0.12 | 0.02 | 0.08 |
| 100 | 13.39 | S 100% | 0.04 | −0.07 | 0.02 | 0.00 |
| 101 | 13.51 | S 77% | 0.13 | 0.02 | 0.04 | 0.06 |
| 102 | 13.84 | S 100% | 0.07 | 0.03 | 0.00 | 0.03 |
| 103 | 14.34 | S 100% | −0.16 | 0.19 | 0.03 | 0.02 |
| 104 | 14.67 | S 100% | 0.06 | 0.08 | 0.09 | 0.08 |
| 105 | 14.98 | S 100% | 0.07 | −0.02 | 0.04 | 0.03 |
| 106 | 15.15 | S 99% | 0.31 | 0.17 | 0.31 | 0.26 |
| 107 | 15.23 | S 100% | 0.00 | 0.11 | 0.01 | 0.04 |
| 108 | 15.35 | S 100% | 0.13 | 0.04 | 0.20 | 0.12 |
| 109 | 15.54 | S 100% | 0.23 | 0.00 | −0.06 | 0.06 |
| 110 | 15.64 | S 100% | 0.24 | 0.05 | −0.08 | 0.07 |
| 111 | 15.92 | S 100% | −0.06 | 0.01 | 0.12 | 0.02 |

Over the whole mesh, with the branches numbered by frequency at each wave vector:

| Branch | Range (THz) | Mean γ | Its standard deviation | Heat capacity at 300 K (k) | Mostly |
| --- | --- | --- | --- | --- | --- |
| 1 | 0.10 to 0.48 | −1.56 | 3.94 | 1.000 | Se 55% |
| 2 | 0.13 to 0.61 | 1.69 | 1.30 | 0.999 | Se 50% |
| 3 | 0.26 to 0.77 | 1.67 | 0.80 | 0.999 | Se 62% |
| 4 | 0.63 to 0.87 | 1.56 | 0.49 | 0.999 | Se 66% |
| 5 | 0.71 to 0.97 | 1.57 | 0.52 | 0.998 | Se 68% |
| 6 | 0.84 to 1.06 | 1.58 | 0.51 | 0.998 | Se 58% |
| 7 | 0.90 to 1.14 | 1.52 | 0.54 | 0.998 | Se 49% |
| 8 | 1.03 to 1.23 | 1.20 | 0.51 | 0.997 | Se 47% |
| 9 | 1.17 to 1.31 | 1.44 | 0.33 | 0.997 | Se 43% |
| 10 | 1.25 to 1.38 | 1.37 | 0.41 | 0.996 | Se 44% |
| 11 | 1.32 to 1.43 | 1.61 | 0.44 | 0.996 | S 45% |
| 12 | 1.39 to 1.52 | 1.35 | 0.29 | 0.996 | S 44% |
| 13 | 1.46 to 1.59 | 1.55 | 0.28 | 0.995 | S 41% |
| 14 | 1.56 to 1.67 | 1.65 | 0.25 | 0.994 | S 43% |
| 15 | 1.64 to 1.75 | 1.62 | 0.25 | 0.994 | Se 44% |
| 16 | 1.69 to 1.83 | 1.49 | 0.32 | 0.993 | S 43% |
| 17 | 1.77 to 1.92 | 1.44 | 0.25 | 0.993 | S 53% |
| 18 | 1.86 to 2.00 | 1.41 | 0.24 | 0.992 | S 43% |
| 19 | 1.92 to 2.08 | 1.38 | 0.24 | 0.992 | S 51% |
| 20 | 2.01 to 2.15 | 1.31 | 0.34 | 0.991 | S 54% |
| 21 | 2.11 to 2.22 | 1.35 | 0.35 | 0.990 | S 50% |
| 22 | 2.19 to 2.29 | 1.33 | 0.30 | 0.989 | S 48% |
| 23 | 2.28 to 2.36 | 1.22 | 0.25 | 0.989 | S 55% |
| 24 | 2.36 to 2.45 | 0.98 | 0.20 | 0.988 | S 49% |
| 25 | 2.42 to 2.56 | 1.09 | 0.14 | 0.987 | S 48% |
| 26 | 2.46 to 2.64 | 0.94 | 0.16 | 0.986 | S 48% |
| 27 | 2.56 to 2.68 | 0.94 | 0.15 | 0.985 | S 46% |
| 28 | 2.66 to 2.73 | 0.94 | 0.24 | 0.985 | S 45% |
| 29 | 2.71 to 2.79 | 0.91 | 0.15 | 0.984 | S 47% |
| 30 | 2.78 to 2.85 | 0.72 | 0.19 | 0.983 | S 46% |
| 31 | 2.88 to 3.03 | 0.95 | 0.09 | 0.982 | S 66% |
| 32 | 3.01 to 3.14 | 0.79 | 0.11 | 0.980 | S 57% |
| 33 | 3.11 to 3.27 | 0.54 | 0.11 | 0.979 | S 54% |
| 34 | 3.22 to 3.33 | 0.63 | 0.13 | 0.977 | S 56% |
| 35 | 3.30 to 3.41 | 0.59 | 0.18 | 0.976 | S 59% |
| 36 | 3.36 to 3.47 | 0.54 | 0.14 | 0.975 | S 46% |
| 37 | 3.44 to 3.53 | 0.58 | 0.12 | 0.975 | S 50% |
| 38 | 3.49 to 3.58 | 0.51 | 0.16 | 0.974 | S 50% |
| 39 | 3.58 to 3.67 | 0.55 | 0.11 | 0.972 | S 49% |
| 40 | 3.65 to 3.72 | 0.59 | 0.15 | 0.972 | S 46% |
| 41 | 3.72 to 3.82 | 0.69 | 0.21 | 0.970 | S 54% |
| 42 | 3.89 to 4.00 | 0.53 | 0.12 | 0.968 | S 68% |
| 43 | 4.02 to 4.18 | 0.45 | 0.10 | 0.965 | S 48% |
| 44 | 4.12 to 4.27 | 0.58 | 0.14 | 0.963 | S 50% |
| 45 | 4.31 to 4.42 | 0.45 | 0.08 | 0.960 | S 54% |
| 46 | 4.42 to 4.53 | 0.52 | 0.08 | 0.959 | S 49% |
| 47 | 4.56 to 4.62 | 0.52 | 0.08 | 0.956 | S 53% |
| 48 | 4.61 to 4.69 | 0.56 | 0.08 | 0.955 | S 52% |
| 49 | 4.71 to 4.80 | 0.56 | 0.05 | 0.953 | S 69% |
| 50 | 4.78 to 4.88 | 0.45 | 0.08 | 0.951 | S 69% |
| 51 | 4.87 to 4.93 | 0.22 | 0.12 | 0.950 | S 65% |
| 52 | 4.91 to 5.09 | 0.61 | 0.10 | 0.949 | S 62% |
| 53 | 5.14 to 5.29 | 0.65 | 0.04 | 0.943 | S 69% |
| 54 | 5.28 to 5.45 | 0.49 | 0.14 | 0.940 | S 76% |
| 55 | 5.42 to 5.71 | 0.69 | 0.17 | 0.937 | S 74% |
| 56 | 5.74 to 5.91 | 0.88 | 0.13 | 0.931 | S 80% |
| 57 | 5.94 to 6.12 | 0.71 | 0.05 | 0.926 | S 82% |
| 58 | 6.14 to 6.19 | 0.53 | 0.04 | 0.923 | S 85% |
| 59 | 6.25 to 6.31 | 0.26 | 0.03 | 0.920 | S 78% |
| 60 | 6.39 to 6.54 | 0.45 | 0.04 | 0.915 | S 84% |
| 61 | 6.59 to 6.65 | 0.42 | 0.08 | 0.911 | S 90% |
| 62 | 6.69 to 6.87 | 0.48 | 0.09 | 0.907 | S 87% |
| 63 | 6.84 to 6.92 | 0.39 | 0.09 | 0.905 | S 88% |
| 64 | 6.89 to 6.97 | 0.39 | 0.09 | 0.904 | S 92% |
| 65 | 6.98 to 7.08 | 0.32 | 0.07 | 0.901 | S 91% |
| 66 | 7.12 to 7.21 | 0.45 | 0.17 | 0.898 | S 82% |
| 67 | 7.18 to 7.32 | 0.42 | 0.18 | 0.895 | S 78% |
| 68 | 7.28 to 7.37 | 0.36 | 0.08 | 0.893 | S 83% |
| 69 | 7.38 to 7.46 | 0.31 | 0.09 | 0.891 | S 80% |
| 70 | 7.47 to 7.52 | 0.09 | 0.05 | 0.888 | Se 64% |
| 71 | 7.51 to 7.55 | 0.24 | 0.09 | 0.887 | S 60% |
| 72 | 7.56 to 7.69 | 0.43 | 0.08 | 0.885 | S 83% |
| 73 | 7.76 to 7.82 | 0.25 | 0.03 | 0.880 | S 92% |
| 74 | 7.85 to 7.99 | 0.34 | 0.06 | 0.876 | S 84% |
| 75 | 7.98 to 8.01 | 0.21 | 0.14 | 0.874 | Se 63% |
| 76 | 7.99 to 8.09 | 0.36 | 0.16 | 0.873 | S 62% |
| 77 | 8.04 to 8.18 | 0.64 | 0.08 | 0.871 | S 78% |
| 78 | 8.17 to 8.21 | 0.21 | 0.05 | 0.868 | Se 86% |
| 79 | 8.20 to 8.29 | 0.36 | 0.08 | 0.867 | S 72% |
| 80 | 8.29 to 8.37 | 0.38 | 0.06 | 0.864 | S 69% |
| 81 | 8.35 to 8.39 | 0.19 | 0.05 | 0.863 | Se 85% |
| 82 | 8.37 to 8.52 | 0.37 | 0.05 | 0.860 | S 71% |
| 83 | 8.61 to 8.66 | 0.37 | 0.04 | 0.855 | S 89% |
| 84 | 8.69 to 8.76 | 0.44 | 0.02 | 0.852 | S 88% |
| 85 | 8.79 to 8.86 | 0.32 | 0.01 | 0.850 | S 84% |
| 86 | 8.91 to 8.97 | 0.30 | 0.02 | 0.845 | S 83% |
| 87 | 9.01 to 9.06 | 0.34 | 0.03 | 0.843 | S 87% |
| 88 | 9.08 to 9.15 | 0.20 | 0.02 | 0.841 | S 82% |
| 89 | 9.11 to 9.16 | 0.18 | 0.02 | 0.839 | S 81% |
| 90 | 9.22 to 9.44 | 0.35 | 0.03 | 0.833 | S 84% |
| 91 | 9.55 to 9.63 | 0.30 | 0.02 | 0.825 | S 82% |
| 92 | 10.42 to 10.58 | 0.76 | 0.02 | 0.794 | S 95% |
| 93 | 10.90 to 10.90 | 0.20 | 0.00 | 0.781 | S 75% |
| 94 | 11.18 to 11.20 | 0.11 | 0.00 | 0.771 | S 72% |
| 95 | 11.26 to 11.27 | 0.36 | 0.00 | 0.768 | S 74% |
| 96 | 11.33 to 11.35 | 0.12 | 0.01 | 0.766 | S 74% |
| 97 | 11.70 to 11.71 | 0.16 | 0.00 | 0.753 | S 78% |
| 98 | 11.95 to 11.96 | 0.05 | 0.00 | 0.744 | S 74% |
| 99 | 12.31 to 12.33 | 0.09 | 0.00 | 0.731 | S 100% |
| 100 | 13.36 to 13.39 | −0.01 | 0.00 | 0.692 | S 100% |
| 101 | 13.51 to 13.53 | 0.07 | 0.00 | 0.687 | S 77% |
| 102 | 13.84 to 13.85 | 0.03 | 0.00 | 0.675 | S 100% |
| 103 | 14.34 to 14.35 | 0.02 | 0.00 | 0.656 | S 100% |
| 104 | 14.67 to 14.68 | 0.07 | 0.00 | 0.644 | S 100% |
| 105 | 14.98 to 15.01 | 0.03 | 0.00 | 0.632 | S 100% |
| 106 | 15.15 to 15.16 | 0.27 | 0.00 | 0.626 | S 99% |
| 107 | 15.23 to 15.24 | 0.04 | 0.00 | 0.623 | S 99% |
| 108 | 15.35 to 15.36 | 0.12 | 0.01 | 0.619 | S 100% |
| 109 | 15.53 to 15.58 | 0.06 | 0.00 | 0.612 | S 100% |
| 110 | 15.59 to 15.65 | 0.07 | 0.00 | 0.609 | S 100% |
| 111 | 15.92 to 15.92 | 0.02 | 0.00 | 0.598 | S 100% |

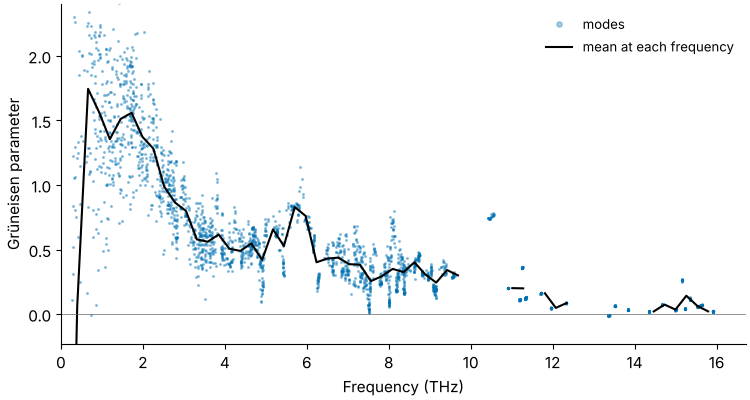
The volume Grüneisen parameters of 2,500 modes of S4 picked at random from the mesh, of which 29 lie outside the plot. A positive one softens as the crystal swells. Modes with a negative one hold 1.5% of the heat capacity at 300 K.

#### Expansion to first order

Warming at a fixed cell builds up a thermal pressure, positive in compression, whose slope with temperature is Σ c·γᵢ/V over the modes, where c is a mode's heat capacity. Letting the cell yield turns that into α = S·Σ c·γ/V. At 300 K, Cv = 2.6840 k per atom and V = 26.204 Å³ per atom, so Cv/V = 1.4141 MPa/K.

| Direction | γ, weighted by heat capacity | Thermal pressure's slope (MPa/K) | α (10⁻⁶/K) |
| --- | --- | --- | --- |
| xx | 0.623 | 0.880 | 11.27 |
| yy | 0.675 | 0.955 | 19.14 |
| zz | 0.647 | 0.915 | 33.26 |
| yz | −0.015 | −0.022 | −28.65 |
| xz | −0.054 | −0.076 | −14.61 |
| xy | 0.030 | 0.043 | 17.94 |

The first three add up to a volume coefficient of 63.7×10⁻⁶/K, and the shears are engineering strains. The tensor's principal values are 5.2, 12.8, 45.7×10⁻⁶/K. Zero-point motion alone swells the static cell by 0.56% in volume. The heat capacity at constant pressure adds T·V·α·C·α, which is 0.0348 k per atom at 300 K.

| T (K) | γ = αBV/Cv | α along a (10⁻⁶/K) | along b | along c | α volume | Volume over the static one (%) | Cp (J/(K mol of atoms)) |
| --- | --- | --- | --- | --- | --- | --- | --- |
| 30 | 1.331 | 0.00 | 9.18 | 11.30 | 24.49 | 0.594 | 4.265 |
| 40 | 1.228 | 1.61 | 11.08 | 13.98 | 31.46 | 0.622 | 5.941 |
| 50 | 1.138 | 2.98 | 12.70 | 15.86 | 36.72 | 0.656 | 7.486 |
| 75 | 0.973 | 5.55 | 15.93 | 18.76 | 45.67 | 0.760 | 10.898 |
| 100 | 0.871 | 7.28 | 18.21 | 20.43 | 51.31 | 0.882 | 13.705 |
| 125 | 0.804 | 8.47 | 19.77 | 21.50 | 55.08 | 1.015 | 15.937 |
| 150 | 0.760 | 9.30 | 20.84 | 22.23 | 57.67 | 1.156 | 17.683 |
| 200 | 0.707 | 10.33 | 22.13 | 23.10 | 60.86 | 1.453 | 20.108 |
| 250 | 0.678 | 10.91 | 22.82 | 23.57 | 62.61 | 1.762 | 21.620 |
| 300 | 0.660 | 11.26 | 23.23 | 23.85 | 63.66 | 2.078 | 22.605 |
| 350 | 0.649 | 11.49 | 23.48 | 24.03 | 64.33 | 2.398 | 23.280 |
| 400 | 0.642 | 11.65 | 23.66 | 24.15 | 64.79 | 2.721 | 23.763 |
| 450 | 0.637 | 11.76 | 23.78 | 24.24 | 65.11 | 3.046 | 24.125 |
| 500 | 0.633 | 11.84 | 23.86 | 24.30 | 65.34 | 3.372 | 24.407 |
| 600 | 0.628 | 11.94 | 23.98 | 24.38 | 65.65 | 4.027 | 24.819 |

Under 30 K the mesh is too coarse for the few modes that count. By 700 K the strain from warming has passed 1.7% in the mean or 3% in one direction, and a theory of first order gives no value.

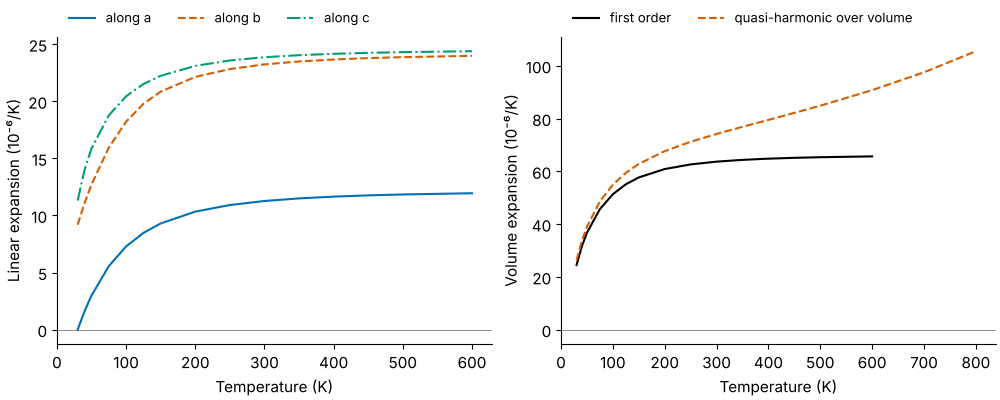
The coefficients of thermal expansion of S4, along the conventional cell's axes to first order (left) and of its volume (right). The first-order curves end before the strain from warming passes 1.7% in the mean or 3% in one direction. The quasi-harmonic curve ends where its least free energy leaves the volumes in the fit, or at 1,000 K.

#### The quasi-harmonic approximation over volume

At each of these volumes the cell's shape and the atoms were relaxed in the static potential, and the phonons were calculated again. Energies are in meV per atom, the static one being measured from the static minimum.

| Change (%) | Volume (Å³/atom) | Static energy | Static pressure (GPa) | Lowest mode (THz) | Mean (THz) | Phonons' free energy at 0 K | 300 K | 600 K | 900 K | In the fit |
| --- | --- | --- | --- | --- | --- | --- | --- | --- | --- | --- |
| −3.5 | 25.287 | 1.62 | 0.588 | 0.02 | 6.415 | 39.79 | −14.91 | −144.39 | −312.93 | no |
| −2.0 | 25.680 | 0.51 | 0.319 | 0.11 | 6.378 | 39.57 | −15.71 | −145.95 | −315.26 | yes |
| −1.0 | 25.942 | 0.12 | 0.153 | 0.11 | 6.354 | 39.42 | −16.23 | −146.95 | −316.75 | yes |
| 0.0 | 26.204 | 0.00 | 0.000 | 0.11 | 6.332 | 39.28 | −16.74 | −147.94 | −318.22 | yes |
| 1.0 | 26.466 | 0.12 | −0.140 | 0.11 | 6.311 | 39.15 | −17.24 | −148.91 | −319.67 | yes |
| 2.0 | 26.729 | 0.45 | −0.267 | 0.10 | 6.291 | 39.02 | −17.73 | −149.86 | −321.09 | yes |
| 3.5 | 27.122 | 1.32 | −0.433 | 0.09 | 6.263 | 38.85 | −18.45 | −151.26 | −323.17 | yes |
| 5.0 | 27.515 | 2.55 | −0.569 | 0.09 | 6.238 | 38.70 | −19.15 | −152.63 | −325.22 | yes |
| 7.0 | 28.039 | 4.65 | −0.708 | 0.08 | 6.211 | 38.53 | −20.05 | −154.39 | −327.85 | yes |
| 9.5 | 28.694 | 7.65 | −0.653 | 0.02 | 6.223 | 38.60 | −19.86 | −154.01 | −327.26 | no |

Modes that are imaginary or under 0.1 THz are left out of the sums, and take their entropy with them. So the fit uses the longest run of volumes round the static one in which a real lowest mode keeps a third of its frequency, the share that is left out changes by under 0.05%, the cell relaxed, and the results lie on smooth curves.

The static energy is fitted by a third-order Birch–Murnaghan curve, which gives the calculated pressures within 0.01 GPa, and the phonons' free energy by a parabola, which misses it at 300 K by at most 0.003 meV per atom. Their sum F is least at the equilibrium volume. There B = V·∂²F/∂V², α = (∂s/∂V)/B with s the entropy, and Cp = Cv + T·V·B·α².

| T (K) | Volume (Å³/atom) | B (GPa) | α volume (10⁻⁶/K) | The same to first order | Cp (J/(K mol of atoms)) |
| --- | --- | --- | --- | --- | --- |
| 0 | 26.3478 | 14.5 | 0.0 | 0.0 | 0.000 |
| 50 | 26.3743 | 14.3 | 39.0 | 36.7 | 7.521 |
| 75 | 26.4038 | 14.1 | 48.6 | 45.7 | 10.936 |
| 100 | 26.4380 | 13.9 | 54.9 | 51.3 | 13.745 |
| 125 | 26.4757 | 13.7 | 59.4 | 55.1 | 15.979 |
| 150 | 26.5164 | 13.5 | 62.8 | 57.7 | 17.726 |
| 200 | 26.6030 | 13.2 | 67.6 | 60.9 | 20.155 |
| 250 | 26.6956 | 12.8 | 71.2 | 62.6 | 21.673 |
| 300 | 26.7929 | 12.4 | 74.1 | 63.7 | 22.668 |
| 350 | 26.8943 | 12.0 | 76.9 | 64.3 | 23.357 |
| 400 | 26.9993 | 11.6 | 79.5 | 64.8 | 23.858 |
| 450 | 27.1089 | 11.2 | 82.1 | 65.1 | 24.242 |
| 500 | 27.2221 | 10.8 | 84.9 | 65.3 | 24.550 |
| 600 | 27.4621 | 9.9 | 90.8 | 65.7 | 25.030 |
| 700 | 27.7215 | 9.1 | 97.5 | none | 25.418 |
| 800 | 28.0039 | 8.3 | 105.5 | none | 25.772 |

By 900 K the least free energy has left the volumes in the fit, and no value is given.

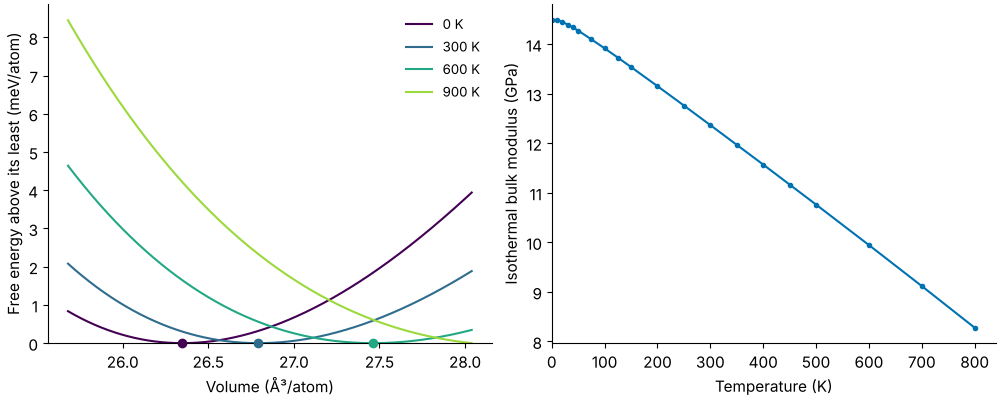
The fitted quasi-harmonic free energy of S4 against volume, each curve measured from its own lowest value, with a dot on each minimum that lies inside the range (left). The bulk modulus is the curvature at the minimum (right).

#### Error bars

The first-order calculation was repeated with a supercell of 666 atoms, a mesh of 6×6×4 and strains of ±1.0%. Its lowest mode is 0.15 THz. At 300 K the two runs give the following.

| Run | α along a (10⁻⁶/K) | along b | along c | α volume | γ = αBV/Cv | Static B (GPa) | Cp (J/(K mol of atoms)) | Entropy (J/(K mol of atoms)) |
| --- | --- | --- | --- | --- | --- | --- | --- | --- |
| Main | 11.26 | 23.23 | 23.85 | 63.66 | 0.66 | 14.67 | 22.61 | 33.25 |
| Repeated | 10.95 | 23.50 | 24.00 | 64.20 | 0.67 | 14.67 | 22.61 | 33.25 |

The fit over volume was repeated without an outer volume.

| Fit | B (GPa) | α volume (10⁻⁶/K) |
| --- | --- | --- |
| All volumes | 12.37 | 74.15 |
| Without the smallest | 12.43 | 73.81 |
| Without the largest | 12.44 | 73.73 |

| Value | Source | Arithmetic | Change |
| --- | --- | --- | --- |
| Volume expansion, first order (10⁻⁶/K) | supercell, mesh and strain | 64.20 − 63.66 | 0.54 |
| Volume expansion, first order (10⁻⁶/K) | the two theories | 74.15 − 63.66 | 10.49 |
| Volume expansion, quasi-harmonic over volume (10⁻⁶/K) | the two theories | 63.66 − 74.15 | −10.49 |
| Volume expansion, quasi-harmonic over volume (10⁻⁶/K) | the fit's range | 73.73 − 74.15 | −0.42 |
| Grüneisen parameter, αBV/Cv | supercell, mesh and strain | 0.67 − 0.66 | 0.01 |
| Grüneisen parameter, αBV/Cv | the two theories | 10.49 × 0.0104, which is BV/Cv in 10⁶ K | 0.11 |
| Cp (J/(K mol of atoms)) | supercell, mesh and strain | 22.61 − 22.61 | 0.00 |
| Cp (J/(K mol of atoms)) | the expansion's bar | 2 × 10.50/63.66 × 0.29, which is Cp − Cv | 0.10 |
| Vibrational entropy (J/(K mol of atoms)) | supercell, mesh and strain | 33.25 − 33.25 | 0.00 |
| Static bulk modulus (GPa) | supercell, mesh and strain | 14.67 − 14.67 | 0.00 |
| Bulk modulus, quasi-harmonic over volume (GPa) | the fit's range | 12.44 − 12.37 | 0.07 |

A value's bar is the root of the sum of the squares of its changes, and at least one in the last place that is printed.

### The polymorph's values

| At 300 K | Value | Error bar | The bar covers |
| --- | --- | --- | --- |
| Volume expansion, first order (10⁻⁶/K) | 63.7 | ±10.5 | supercell, mesh and strain; the two theories |
| Volume expansion, quasi-harmonic over volume (10⁻⁶/K) | 74.1 | ±10.5 | the two theories; the fit's range |
| Grüneisen parameter, αBV/Cv | 0.66 | ±0.11 | supercell, mesh and strain; the two theories |
| Cp (J/(K mol of atoms)) | 22.61 | ±0.10 | supercell, mesh and strain; the expansion's bar |
| Vibrational entropy (J/(K mol of atoms)) | 33.25 | ±0.01 | supercell, mesh and strain |
| Static bulk modulus (GPa) | 14.7 | ±0.1 | supercell, mesh and strain |
| Bulk modulus, quasi-harmonic over volume (GPa) | 12.4 | ±0.1 | the fit's range |
| Cp (J/(g K)) | 0.415 | ±0.002 | supercell, mesh and strain; the expansion's bar |
| Debye temperature of the hot limit, from the mean square frequency (K) | 472 | not calculated | nothing |

The linear expansion of S4 at 300 K, to first order and in 10⁻⁶/K, is:

| Run | Along a | Along b | Along c | Least principal value | Middle | Greatest |
| --- | --- | --- | --- | --- | --- | --- |
| Main | 11.3 | 23.2 | 23.9 | 5.2 | 12.8 | 45.7 |
| Repeated with other settings | 11.0 | 23.5 | 24.0 | 4.3 | 12.2 | 47.7 |

As a test, six supercells were drawn from the harmonic phonons' own distribution of displacements, with zero-point motion. This is the rms force that the harmonic constants miss in them, as a share of the whole, at the first of 100, 300 and 600 K where it passes 40%. The test's supercell is smaller than the phonons', and has harmonic constants of its own. A large share need not shift an element's mean frequency much.

| T (K) | All atoms of S4 | S | Ca | Se | Hf |
| --- | --- | --- | --- | --- | --- |
| 300 | 33% | 30% | 40% | 43% | 23% |
| 600 | 44% | 42% | 46% | 54% | 31% |

No bar covers anharmonicity beyond the quasi-harmonic level or the functional's error. In S4 44% of the rms force at 600 K isn't harmonic, so its values at that temperature and above are rough. For Se in S4 43% of the rms force isn't harmonic at 300 K, so that element's motion is rough from there. No separate long-range electric term is added to the phonons, so the splitting of longitudinal from transverse optical modes is missing at Γ and rough near it. Values above room temperature assume that the phase survives.

## Inelastic neutron scattering of polymorph S4

The phonons here are calculated in the learned interatomic potential that was used for the structure search.

A neutron that creates a phonon loses that phonon's energy, so the scattering at each momentum transfer Q maps the spectrum. For one mode of angular frequency ω and eigenvector e, the strength is |Σ b·exp(−Q·U·Q/2)·(Q·e)/√m|²·(n + 1)·ħ/(2ω). Σ runs over the primitive cell's N atoms, b is the natural element's coherent scattering length in pymatgen's table, U the atom's mean square displacement, m its mass and n the mode's occupation. The dynamical matrix is taken at Q with the atoms' positions in its phases, so e already holds the phase factor through which the atoms interfere. S(Q, E) is the sum of the strengths in an energy bin, averaged over the directions of Q, and divided by N and by the bin's width. Modes under 0.1 THz are left out.

### Polymorph S4

The phonons are the learned potential's, from a supercell of 1554 atoms. In each of 40 shells of Q, 0.25 1/Å thick, 100 vectors were drawn at random. The table gives S(Q, E) in thousandths of fm² per meV and atom, averaged over ranges of Q in 1/Å. Empty rows are skipped. Below the optical modes the scattering comes from few of the vectors, and is the least sure. Warming fills the low modes, but its thermal factor also weakens every one-phonon line, so the warm spectrum can lie under the cold one at high energies.

| Energy (meV) | 20 K, Q 0 to 2 | 20 K, Q 2 to 4 | 20 K, Q 4 to 6 | 20 K, Q 6 to 8 | 20 K, Q 8 to 10 | 300 K, Q 2 to 10 |
| --- | --- | --- | --- | --- | --- | --- |
| 0.0 to 1.7 | 7.3 | 93.2 | 186.3 | 304.9 | 481.7 | 607.8 |
| 1.7 to 3.4 | 9.7 | 101.7 | 242.2 | 386.1 | 565.4 | 483.3 |
| 3.4 to 5.1 | 7.5 | 73.1 | 173.4 | 297.3 | 419.0 | 288.4 |
| 5.1 to 6.8 | 5.1 | 48.8 | 111.4 | 201.6 | 289.3 | 177.2 |
| 6.8 to 8.6 | 3.6 | 35.0 | 80.6 | 140.3 | 206.7 | 110.5 |
| 8.6 to 10.3 | 2.5 | 26.4 | 63.5 | 110.0 | 162.5 | 78.9 |
| 10.3 to 12.0 | 2.3 | 21.6 | 49.7 | 94.5 | 137.4 | 57.4 |
| 12.0 to 13.7 | 1.2 | 11.8 | 28.2 | 52.4 | 74.4 | 31.2 |
| 13.7 to 15.4 | 2.0 | 18.3 | 45.1 | 80.6 | 115.9 | 38.1 |
| 15.4 to 17.1 | 0.8 | 7.3 | 17.8 | 32.8 | 44.8 | 15.5 |
| 17.1 to 18.8 | 0.9 | 8.5 | 20.6 | 36.6 | 51.8 | 14.5 |
| 18.8 to 20.5 | 1.3 | 11.2 | 25.9 | 50.0 | 70.0 | 21.7 |
| 20.5 to 22.3 | 0.4 | 3.6 | 8.4 | 15.9 | 23.6 | 6.6 |
| 22.3 to 24.0 | 0.4 | 2.8 | 6.8 | 12.4 | 17.6 | 5.9 |
| 24.0 to 25.7 | 0.4 | 3.2 | 7.6 | 14.3 | 19.8 | 6.3 |
| 25.7 to 27.4 | 0.4 | 2.9 | 6.7 | 11.9 | 19.2 | 5.1 |
| 27.4 to 29.1 | 0.6 | 4.4 | 10.9 | 20.5 | 28.4 | 8.6 |
| 29.1 to 30.8 | 0.7 | 4.1 | 10.1 | 18.5 | 27.2 | 7.7 |
| 30.8 to 32.5 | 1.0 | 4.9 | 12.4 | 23.3 | 31.7 | 6.7 |
| 32.5 to 34.2 | 1.7 | 7.1 | 20.3 | 36.3 | 47.9 | 9.6 |
| 34.2 to 36.0 | 1.0 | 4.6 | 12.0 | 20.3 | 32.1 | 6.4 |
| 36.0 to 37.7 | 0.7 | 3.2 | 8.7 | 16.0 | 23.8 | 5.9 |
| 37.7 to 39.4 | 0.4 | 1.6 | 4.6 | 8.2 | 11.8 | 3.0 |
| 39.4 to 41.1 | 0.1 | 0.8 | 1.9 | 3.2 | 4.9 | 1.1 |
| 42.8 to 44.5 | 0.1 | 0.5 | 1.5 | 2.8 | 4.3 | 1.4 |
| 44.5 to 46.2 | 0.2 | 0.7 | 2.3 | 3.9 | 4.8 | 0.7 |
| 46.2 to 47.9 | 0.6 | 2.2 | 6.9 | 11.1 | 15.3 | 2.4 |
| 47.9 to 49.7 | 0.3 | 1.3 | 4.3 | 7.2 | 9.2 | 1.5 |
| 49.7 to 51.4 | 0.1 | 0.4 | 1.4 | 1.9 | 2.9 | 0.3 |
| 54.8 to 56.5 | 0.2 | 0.9 | 3.2 | 4.9 | 7.0 | 1.2 |
| 56.5 to 58.2 | 0.1 | 0.4 | 1.2 | 1.8 | 2.7 | 0.5 |
| 58.2 to 59.9 | 0.1 | 0.4 | 1.3 | 2.0 | 2.7 | 0.7 |
| 59.9 to 61.6 | 0.1 | 0.4 | 1.2 | 1.6 | 2.7 | 0.6 |
| 61.6 to 63.4 | 0.3 | 1.1 | 3.4 | 4.7 | 7.4 | 1.2 |
| 63.4 to 65.1 | 0.3 | 1.1 | 3.4 | 4.9 | 7.5 | 1.5 |
| 65.1 to 66.8 | 0.1 | 0.3 | 1.0 | 1.6 | 2.3 | 0.3 |

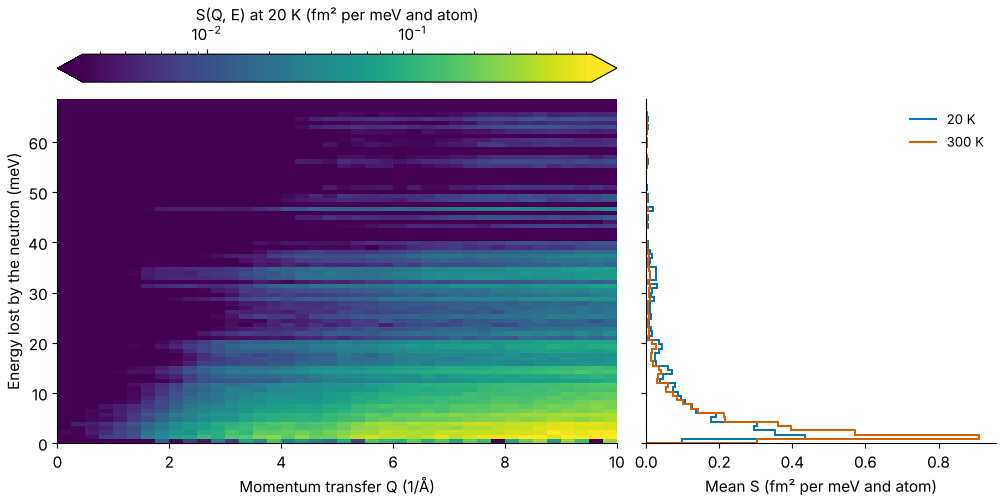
The coherent one-phonon scattering by a powder of S4 at 20 K (left, on a logarithmic scale), and its mean over Q from 2 to 10 1/Å at two temperatures (right). The speckle comes from sampling 100 vectors in each shell of Q.

These are the peaks of the mean spectrum at 20 K. A peak is a bin, 0.86 meV wide, that stands over three combined standard errors above the dip between it and any higher one. The search starts after the first bin that lies wholly above 0.1 THz, and at most the ten highest are listed. The spectrum is highest at 1.3 meV, with S = 0.4343 ±0.0111, but that bin doesn't pass this test, so the table omits it.

| Energy (meV) | THz | S (fm² per meV and atom) | Standard error of S over ten batches of directions |
| --- | --- | --- | --- |
| 5.6 | 1.35 | 0.1905 | ±0.0020 |
| 14.1 | 3.42 | 0.0705 | ±0.0005 |
| 19.3 | 4.66 | 0.0437 | ±0.0004 |
| 21.8 | 5.28 | 0.0169 | ±0.0003 |
| 25.3 | 6.11 | 0.0138 | ±0.0002 |
| 28.7 | 6.93 | 0.0220 | ±0.0003 |
| 31.2 | 7.56 | 0.0290 | ±0.0004 |
| 33.8 | 8.18 | 0.0281 | ±0.0004 |
| 37.2 | 9.01 | 0.0148 | ±0.0002 |
| 46.7 | 11.28 | 0.0177 | ±0.0002 |

### Limits

As a test, six supercells were drawn from the harmonic phonons' own distribution of displacements, with zero-point motion. This is the rms force that the harmonic constants miss in them, as a share of the whole, at the first of 100, 300 and 600 K where it passes 40%. The test's supercell is smaller than the phonons', and has harmonic constants of its own. A large share need not shift an element's mean frequency much.

| T (K) | All atoms of S4 | S | Ca | Se | Hf |
| --- | --- | --- | --- | --- | --- |
| 300 | 33% | 30% | 40% | 43% | 23% |
| 600 | 44% | 42% | 46% | 54% | 31% |

The bars cover the sampling alone. Incoherent scattering, absorption, scattering by several phonons and the modes' widths are left out, as is which Q and E an instrument can reach. In S4 44% of the rms force at 600 K isn't harmonic, so its values at that temperature and above are rough. For Se in S4 43% of the rms force isn't harmonic at 300 K, so that element's motion is rough from there. No separate long-range electric term is added to the phonons, so the splitting of longitudinal from transverse optical modes is missing at Γ and rough near it.

## Powder patterns and thermal motion of polymorph S4

DFT here is VASP in r²SCAN+rVV10.

The phonons here are calculated in the learned interatomic potential that was used for the structure search.

A powder pattern is how a laboratory would recognise the phase. The lines' places follow from the cell by Bragg's law, λ = 2d sin θ, and their strengths from the structure factor F = Σ f·exp(−2π² g·U·g)·exp(2πi g·r), summed over the atoms. Here g is the reciprocal vector of length 1/d, r an atom's place, U its tensor of mean square displacements, and f its scattering strength. For X-rays f starts at the atomic number and falls with sin θ/λ, and for neutrons it's a fixed length, which doesn't grow with the atomic number. Both come from standard tables for neutral, natural atoms. The wavelength is set to λ = 1.5406 Å (copper Kα₁) throughout.

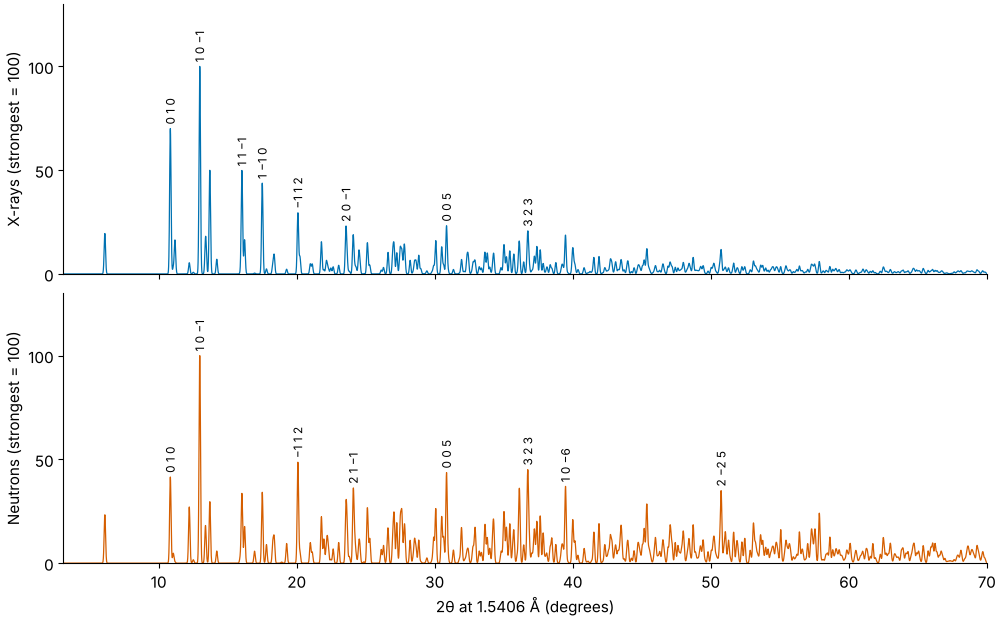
The calculated powder pattern of S4, for X-rays (top) and neutrons (bottom). Lines are given a full width of 0.12°, and some strong peaks are labelled, in the conventional cell of S4, by the reflection that adds the most at their top.

### Polymorph S4

DFT's static cell, in P1, has a = 8.204, b = 8.686 and c = 14.922 Å, with α = 74.0°, β = 83.3° and γ = 74.2°. The thermal strain comes from the learned potential's phonons in twelve strained cells. To first order it is the elastic compliance times Σ E·γ/V, where E is a mode's energy with its zero-point part, γ its Grüneisen tensor and V the volume. At 300 K that gives 0.40%, 0.76% and 0.76% along a, b and c. The cell then has a = 8.236, b = 8.752 and c = 15.036 Å, with α = 74.5°, β = 83.5° and γ = 73.9°, which is 2.1% larger in volume. The fractional coordinates are left as DFT's.

#### Thermal motion

An atom of mass m has U = Σ E·e·e*/(m·ω²), averaged over the mesh's wave vectors and summed over the branches, where E is a mode's energy with its zero-point part and e the atom's part of its eigenvector. These come from the learned potential's harmonic phonons, on a mesh of 10×10×6. A finite mesh misses a little of the longest waves' motion. At 300 K the distinct sites have the following, in Å², with B = 8π²U for the mean.

| Element and Wyckoff letter | x | y | z | Least U | Middle | Greatest | Mean U | B |
| --- | --- | --- | --- | --- | --- | --- | --- | --- |
| S a | 0.3660 | 0.7421 | 0.1864 | 0.0190 | 0.0352 | 0.0698 | 0.0413 | 3.26 |
| S a | 0.3431 | 0.7112 | 0.8620 | 0.0197 | 0.0406 | 0.0516 | 0.0373 | 2.95 |
| S a | 0.7274 | 0.6908 | 0.6737 | 0.0154 | 0.0275 | 0.0396 | 0.0275 | 2.17 |
| S a | 0.3132 | 0.3239 | 0.3171 | 0.0154 | 0.0394 | 0.0573 | 0.0374 | 2.95 |
| S a | 0.9777 | 0.9641 | 0.4526 | 0.0144 | 0.0166 | 0.0260 | 0.0190 | 1.50 |
| S a | 0.1513 | 0.9138 | 0.3415 | 0.0156 | 0.0216 | 0.0225 | 0.0199 | 1.57 |
| S a | 0.4732 | 0.5963 | 0.4046 | 0.0171 | 0.0198 | 0.0330 | 0.0233 | 1.84 |
| S a | 0.3574 | 0.5535 | 0.6693 | 0.0183 | 0.0255 | 0.0293 | 0.0244 | 1.92 |
| S a | 0.0544 | 0.3751 | 0.2971 | 0.0158 | 0.0287 | 0.0659 | 0.0368 | 2.91 |
| S a | 0.3026 | 0.1398 | 0.8618 | 0.0164 | 0.0433 | 0.0659 | 0.0419 | 3.31 |
| S a | 0.8537 | 0.7326 | 0.2779 | 0.0196 | 0.0229 | 0.0383 | 0.0269 | 2.12 |
| S a | 0.1219 | 0.1524 | 0.7792 | 0.0203 | 0.0249 | 0.0624 | 0.0358 | 2.83 |
| S a | 0.6872 | 0.9425 | 0.6288 | 0.0178 | 0.0226 | 0.0387 | 0.0264 | 2.08 |
| S a | 0.8204 | 0.0227 | 0.7179 | 0.0174 | 0.0319 | 0.0505 | 0.0332 | 2.62 |
| S a | 0.4199 | 0.9249 | 0.5084 | 0.0127 | 0.0166 | 0.0203 | 0.0165 | 1.30 |
| S a | 0.0825 | 0.5379 | 0.4878 | 0.0117 | 0.0175 | 0.0218 | 0.0170 | 1.34 |
| S a | 0.9377 | 0.7590 | 0.9616 | 0.0252 | 0.0419 | 0.0662 | 0.0444 | 3.51 |
| S a | 0.6948 | 0.2637 | 0.6838 | 0.0222 | 0.0307 | 0.0757 | 0.0429 | 3.38 |
| S a | 0.7650 | 0.3539 | 0.5410 | 0.0183 | 0.0222 | 0.0691 | 0.0365 | 2.89 |
| S a | 0.1373 | 0.7411 | 0.6757 | 0.0140 | 0.0237 | 0.0308 | 0.0228 | 1.80 |
| S a | 0.5156 | 0.0562 | 0.1991 | 0.0258 | 0.0280 | 0.1052 | 0.0530 | 4.19 |
| S a | 0.2334 | 0.6361 | 0.1247 | 0.0191 | 0.0359 | 0.0446 | 0.0332 | 2.62 |
| S a | 0.2573 | 0.1327 | 0.6559 | 0.0217 | 0.0246 | 0.0406 | 0.0289 | 2.29 |
| S a | 0.5793 | 0.3461 | 0.4618 | 0.0174 | 0.0297 | 0.0485 | 0.0319 | 2.52 |
| Ca a | 0.7478 | 0.7438 | 0.4600 | 0.0157 | 0.0233 | 0.0292 | 0.0227 | 1.80 |
| Ca a | 0.1359 | 0.2073 | 0.4784 | 0.0146 | 0.0223 | 0.0343 | 0.0237 | 1.87 |
| Se a | 0.9166 | 0.3521 | 0.0830 | 0.0454 | 0.0500 | 0.0711 | 0.0555 | 4.38 |
| Se a | 0.5525 | 0.0310 | 0.0547 | 0.0202 | 0.0377 | 0.0996 | 0.0525 | 4.15 |
| Se a | 0.7643 | 0.0095 | 0.2554 | 0.0202 | 0.0361 | 0.0549 | 0.0370 | 2.93 |
| Se a | 0.7629 | 0.6262 | 0.0590 | 0.0330 | 0.0435 | 0.0614 | 0.0460 | 3.63 |
| Se a | 0.8603 | 0.2883 | 0.9470 | 0.0345 | 0.0820 | 0.0939 | 0.0701 | 5.54 |
| Se a | 0.5733 | 0.2923 | 0.9633 | 0.0366 | 0.0497 | 0.1307 | 0.0723 | 5.71 |
| Se a | 0.4915 | 0.8832 | 0.8574 | 0.0170 | 0.0299 | 0.0568 | 0.0345 | 2.73 |
| Se a | 0.0505 | 0.8699 | 0.0436 | 0.0241 | 0.0393 | 0.0464 | 0.0366 | 2.89 |
| Hf a | 0.1678 | 0.6198 | 0.3103 | 0.0138 | 0.0196 | 0.0255 | 0.0196 | 1.55 |
| Hf a | 0.4127 | 0.8245 | 0.6932 | 0.0134 | 0.0167 | 0.0243 | 0.0181 | 1.43 |
| Hf a | 0.2356 | 0.7348 | 0.5097 | 0.0124 | 0.0144 | 0.0221 | 0.0163 | 1.29 |

| T (K) | Mean U of S | Mean U of Ca | Mean U of Se | Mean U of Hf |
| --- | --- | --- | --- | --- |
| 0 | 0.0038 | 0.0034 | 0.0034 | 0.0014 |
| 100 | 0.0114 | 0.0085 | 0.0173 | 0.0062 |
| 200 | 0.0214 | 0.0158 | 0.0339 | 0.0121 |
| 300 | 0.0316 | 0.0232 | 0.0506 | 0.0180 |
| 400 | 0.0419 | 0.0308 | 0.0673 | 0.0240 |
| 600 | 0.0626 | 0.0460 | 0.1009 | 0.0359 |
| 900 | 0.0937 | 0.0688 | 0.1513 | 0.0538 |

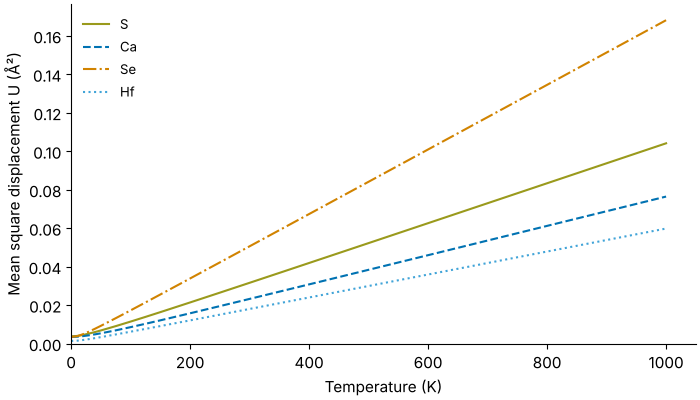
The harmonic mean square displacement along one direction in S4, averaged over directions and over each element's atoms. What remains at 0 K is zero-point motion.

#### The strongest X-ray line, worked through

For 1 0 −1, d = 6.8165 Å, so 2θ = 12.98° and sin θ/λ = 0.0734 per Å. Each element's sum is over its atoms in the calculated cell of 37, and holds their phases and thermal factors.

| Element | f (electrons) | Sum, real part | Imaginary part |
| --- | --- | --- | --- |
| S | 14.94 | 2.169 | 2.082 |
| Ca | 18.28 | −0.775 | 0.141 |
| Se | 32.53 | −1.306 | −3.630 |
| Hf | 69.50 | 0.281 | −2.731 |

Adding f times each sum gives |F| = 274.3 electrons. The line's strength is |F|² times the number of equivalent reflections, 2, times the Lorentz and polarisation factor (1 + cos²2θ)/(sin²θ·cos θ) = 153.6. Neutrons have the same form without the factor 1 + cos²2θ.

#### Lines

From 2θ = 3.1° to 70°, 530 distinct reflections reach 1% of the strongest for X-rays or for neutrons. These are the 150 strongest. Reflections that overlap are listed apart.

| h k l | d (Å) | 2θ (°) | Equivalents | X-ray F (electrons) | X-ray strength (strongest = 100) | Neutron F (fm) | Neutron strength (strongest = 100) |
| --- | --- | --- | --- | --- | --- | --- | --- |
| 0 0 1 | 14.4780 | 6.10 | 2 | 56.5 | 19.5 | 10.0 | 23.3 |
| 0 1 0 | 8.1514 | 10.85 | 2 | 191.3 | 70.0 | 23.6 | 41.5 |
| 1 0 0 | 7.9073 | 11.18 | 2 | 95.0 | 16.2 | 2.7 | 0.5 |
| 0 0 2 | 7.2390 | 12.22 | 2 | 60.0 | 5.4 | 21.4 | 27.1 |
| 1 0 −1 | 6.8165 | 12.98 | 2 | 274.3 | 100.0 | 43.7 | 100.0 |
| 1 1 1 | 6.6081 | 13.39 | 2 | 99.4 | 12.3 | 18.6 | 17.0 |
| 1 1 0 | 6.5850 | 13.44 | 2 | 79.0 | 7.7 | 5.9 | 1.7 |
| 0 1 −1 | 6.4557 | 13.71 | 2 | 204.8 | 49.9 | 25.1 | 29.6 |
| 0 1 2 | 6.2275 | 14.21 | 2 | 80.1 | 7.1 | 11.6 | 5.8 |
| 1 1 −1 | 5.5246 | 16.03 | 2 | 240.0 | 49.8 | 31.1 | 33.4 |
| 1 0 2 | 5.4586 | 16.22 | 2 | 139.6 | 16.4 | 22.9 | 17.6 |
| 1 0 −2 | 5.2277 | 16.95 | 2 | 23.2 | 0.4 | 13.7 | 5.8 |
| 1 −1 0 | 5.0620 | 17.51 | 2 | 246.1 | 43.7 | 34.3 | 34.1 |
| −1 1 1 | 4.9764 | 17.81 | 2 | 59.1 | 2.4 | 17.9 | 8.9 |
| 0 1 −2 | 4.8518 | 18.27 | 2 | 83.7 | 4.6 | 18.7 | 9.3 |
| 0 0 3 | 4.8260 | 18.37 | 2 | 115.6 | 8.7 | 21.0 | 11.7 |
| 1 −1 1 | 4.6022 | 19.27 | 2 | 62.1 | 2.3 | 19.8 | 9.5 |
| 1 1 3 | 4.4193 | 20.08 | 2 | 131.6 | 9.4 | 25.6 | 14.5 |
| −1 1 2 | 4.4161 | 20.09 | 2 | 192.8 | 20.2 | 39.4 | 34.4 |
| 1 1 −2 | 4.3850 | 20.24 | 2 | 123.1 | 8.1 | 15.5 | 5.2 |
| 1 2 1 | 4.2297 | 20.99 | 2 | 98.4 | 4.8 | 21.9 | 9.8 |
| 0 2 0 | 4.0757 | 21.79 | 2 | 155.1 | 11.1 | 26.9 | 13.7 |
| 1 2 0 | 4.0747 | 21.79 | 2 | 98.8 | 4.5 | 21.4 | 8.7 |
| 1 0 −3 | 4.0422 | 21.97 | 2 | 56.4 | 1.4 | 22.6 | 9.5 |
| 2 1 1 | 4.0115 | 22.14 | 2 | 111.6 | 5.5 | 18.8 | 6.5 |
| 0 2 2 | 3.9972 | 22.22 | 2 | 80.0 | 2.8 | 23.7 | 10.2 |
| 1 −1 2 | 3.9241 | 22.64 | 2 | 90.1 | 3.4 | 19.8 | 6.8 |
| 2 0 1 | 3.8567 | 23.04 | 2 | 101.2 | 4.2 | 24.2 | 9.9 |
| 2 0 −1 | 3.7726 | 23.56 | 2 | 226.7 | 20.0 | 37.3 | 22.6 |
| 2 1 2 | 3.7592 | 23.65 | 2 | 133.7 | 6.9 | 29.8 | 14.3 |
| 0 2 −1 | 3.6931 | 24.08 | 2 | 164.2 | 10.0 | 27.1 | 11.5 |
| 2 1 −1 | 3.6881 | 24.11 | 2 | 161.3 | 9.7 | 40.2 | 25.2 |
| 1 2 −1 | 3.6735 | 24.21 | 2 | 89.1 | 2.9 | 25.4 | 10.0 |
| 1 2 3 | 3.6310 | 24.50 | 2 | 163.6 | 9.6 | 23.5 | 8.4 |
| 0 0 4 | 3.6195 | 24.58 | 2 | 120.2 | 5.2 | 22.1 | 7.3 |
| 1 1 4 | 3.5429 | 25.12 | 2 | 199.2 | 13.5 | 40.4 | 23.5 |
| 1 1 −3 | 3.5182 | 25.29 | 2 | 110.5 | 4.1 | 28.6 | 11.6 |
| 2 0 −2 | 3.4082 | 26.12 | 2 | 76.4 | 1.8 | 22.2 | 6.6 |
| 2 2 1 | 3.3873 | 26.29 | 2 | 100.5 | 3.1 | 25.4 | 8.5 |
| −1 2 1 | 3.3456 | 26.62 | 2 | 148.2 | 6.6 | 32.0 | 13.2 |
| 2 2 2 | 3.3040 | 26.96 | 2 | 182.2 | 9.8 | 30.5 | 11.7 |
| 1 −1 3 | 3.2931 | 27.05 | 2 | 79.1 | 1.8 | 25.8 | 8.3 |
| 2 2 0 | 3.2925 | 27.06 | 2 | 137.9 | 5.5 | 31.3 | 12.2 |
| 2 1 −2 | 3.2700 | 27.25 | 2 | 188.7 | 10.2 | 39.8 | 19.5 |
| 2 −1 0 | 3.2446 | 27.47 | 2 | 139.0 | 5.5 | 21.8 | 5.8 |
| 1 0 −4 | 3.2384 | 27.52 | 2 | 175.5 | 8.7 | 38.1 | 17.5 |
| 0 2 −2 | 3.2278 | 27.61 | 2 | 117.1 | 3.8 | 25.4 | 7.7 |
| −1 2 2 | 3.2265 | 27.62 | 2 | 154.0 | 6.6 | 35.4 | 15.0 |
| −2 1 1 | 3.2091 | 27.78 | 2 | 195.0 | 10.5 | 30.1 | 10.7 |
| 1 2 −2 | 3.2022 | 27.84 | 2 | 154.3 | 6.5 | 31.9 | 12.0 |
| 1 2 4 | 3.1601 | 28.22 | 2 | 157.0 | 6.6 | 30.9 | 11.0 |
| 2 −1 1 | 3.1247 | 28.54 | 2 | 115.8 | 3.5 | 23.2 | 6.0 |
| 0 2 4 | 3.1138 | 28.65 | 2 | 150.1 | 5.8 | 25.1 | 7.0 |
| 1 −2 1 | 3.0932 | 28.84 | 2 | 187.9 | 9.0 | 31.7 | 11.1 |
| −1 2 3 | 2.9838 | 29.92 | 2 | 127.4 | 3.8 | 34.4 | 12.2 |
| 0 1 5 | 2.9689 | 30.08 | 2 | 262.2 | 16.0 | 50.6 | 26.2 |
| 2 1 4 | 2.9281 | 30.50 | 2 | 239.8 | 13.0 | 47.3 | 22.2 |
| 1 1 5 | 2.9152 | 30.64 | 2 | 139.4 | 4.3 | 35.2 | 12.2 |
| 0 0 5 | 2.8956 | 30.86 | 2 | 315.4 | 21.9 | 64.8 | 40.9 |
| 2 1 −3 | 2.8506 | 31.36 | 2 | 100.6 | 2.2 | 25.9 | 6.3 |
| 1 3 0 | 2.8006 | 31.93 | 2 | 132.8 | 3.6 | 35.7 | 11.6 |
| 0 3 1 | 2.7984 | 31.96 | 2 | 130.7 | 3.5 | 24.8 | 5.6 |
| 1 3 3 | 2.7672 | 32.33 | 2 | 171.4 | 5.9 | 19.0 | 3.2 |
| 1 0 5 | 2.7579 | 32.44 | 2 | 174.9 | 6.1 | 22.7 | 4.6 |
| 3 1 0 | 2.7212 | 32.89 | 2 | 141.0 | 3.8 | 28.0 | 6.8 |
| 0 3 0 | 2.7171 | 32.94 | 2 | 136.2 | 3.5 | 37.9 | 12.4 |
| 0 3 3 | 2.6648 | 33.60 | 2 | 162.6 | 4.8 | 27.7 | 6.4 |
| 3 1 2 | 2.6609 | 33.65 | 2 | 88.7 | 1.4 | 34.7 | 9.9 |
| 2 3 2 | 2.6487 | 33.81 | 2 | 216.1 | 8.4 | 34.0 | 9.5 |
| 3 0 0 | 2.6358 | 33.99 | 2 | 135.2 | 3.3 | 29.6 | 7.1 |
| 2 −1 3 | 2.6180 | 34.22 | 2 | 124.4 | 2.7 | 29.6 | 7.0 |
| 3 0 1 | 2.6132 | 34.29 | 2 | 141.1 | 3.5 | 31.5 | 7.9 |
| 2 3 3 | 2.5619 | 35.00 | 2 | 223.5 | 8.4 | 42.3 | 13.8 |
| 0 3 −1 | 2.5587 | 35.04 | 2 | 207.9 | 7.2 | 41.9 | 13.5 |
| −2 2 1 | 2.5479 | 35.20 | 2 | 135.0 | 3.0 | 35.3 | 9.5 |
| 3 2 2 | 2.5475 | 35.20 | 2 | 167.1 | 4.6 | 27.5 | 5.8 |
| 2 −2 0 | 2.5310 | 35.44 | 2 | 257.4 | 10.8 | 50.0 | 18.8 |
| 3 1 3 | 2.5107 | 35.73 | 2 | 234.0 | 8.8 | 43.7 | 14.2 |
| 0 3 4 | 2.4869 | 36.09 | 2 | 188.5 | 5.6 | 29.0 | 6.1 |
| 2 1 −4 | 2.4834 | 36.14 | 2 | 145.3 | 3.3 | 31.6 | 7.3 |
| 2 2 5 | 2.4830 | 36.15 | 2 | 216.7 | 7.3 | 53.8 | 21.0 |
| 2 2 −3 | 2.4635 | 36.44 | 2 | 186.8 | 5.4 | 33.1 | 7.8 |
| 3 1 −2 | 2.4469 | 36.70 | 2 | 139.6 | 2.9 | 35.9 | 9.1 |
| 3 2 3 | 2.4447 | 36.73 | 2 | 232.2 | 8.1 | 50.4 | 17.9 |
| 3 0 −2 | 2.4429 | 36.76 | 2 | 216.7 | 7.1 | 37.9 | 10.1 |
| 2 −2 1 | 2.4419 | 36.78 | 2 | 156.9 | 3.7 | 39.5 | 10.9 |
| −1 3 1 | 2.4369 | 36.85 | 2 | 151.7 | 3.4 | 36.1 | 9.1 |
| 3 2 −1 | 2.4137 | 37.22 | 2 | 165.1 | 4.0 | 38.1 | 10.0 |
| 1 3 −2 | 2.4033 | 37.39 | 2 | 242.5 | 8.5 | 44.9 | 13.7 |
| −1 2 5 | 2.4009 | 37.43 | 2 | 186.3 | 5.0 | 30.5 | 6.3 |
| 1 −1 5 | 2.3879 | 37.64 | 2 | 236.6 | 8.0 | 42.1 | 11.9 |
| 1 −3 0 | 2.3878 | 37.64 | 2 | 116.4 | 1.9 | 36.2 | 8.8 |
| 1 2 6 | 2.3746 | 37.86 | 2 | 188.9 | 5.0 | 46.6 | 14.5 |
| 3 −1 0 | 2.3380 | 38.47 | 2 | 85.3 | 1.0 | 33.9 | 7.4 |
| 3 −1 1 | 2.2965 | 39.20 | 2 | 146.9 | 2.8 | 30.2 | 5.7 |
| 1 −3 1 | 2.2826 | 39.44 | 2 | 202.3 | 5.3 | 33.2 | 6.8 |
| 1 0 −6 | 2.2805 | 39.48 | 2 | 327.9 | 13.8 | 69.3 | 29.7 |
| 3 3 2 | 2.2528 | 39.99 | 2 | 251.1 | 7.9 | 49.1 | 14.5 |
| 0 1 −6 | 2.1727 | 41.53 | 2 | 254.0 | 7.4 | 50.1 | 14.2 |
| 1 4 3 | 2.1544 | 41.90 | 2 | 269.3 | 8.2 | 57.6 | 18.5 |
| 2 −2 3 | 2.1343 | 42.31 | 2 | 134.6 | 2.0 | 35.1 | 6.7 |
| 2 4 2 | 2.1149 | 42.72 | 2 | 235.9 | 6.0 | 47.6 | 12.2 |
| 1 4 0 | 2.1088 | 42.85 | 2 | 133.7 | 1.9 | 33.2 | 5.9 |
| 2 −1 5 | 2.0963 | 43.12 | 2 | 182.1 | 3.5 | 32.8 | 5.7 |
| 1 4 4 | 2.0789 | 43.50 | 2 | 90.6 | 0.8 | 33.2 | 5.7 |
| 0 3 6 | 2.0758 | 43.56 | 2 | 151.4 | 2.4 | 35.7 | 6.6 |
| −1 3 5 | 2.0592 | 43.94 | 2 | 164.2 | 2.7 | 33.6 | 5.8 |
| 4 1 2 | 2.0257 | 44.70 | 2 | 163.0 | 2.6 | 36.0 | 6.4 |
| 2 −3 0 | 2.0108 | 45.05 | 2 | 180.6 | 3.1 | 34.2 | 5.7 |
| 4 2 2 | 2.0058 | 45.17 | 2 | 228.1 | 4.9 | 47.6 | 11.0 |
| −1 1 7 | 2.0045 | 45.20 | 2 | 130.6 | 1.6 | 35.0 | 6.0 |
| 0 4 4 | 1.9986 | 45.34 | 2 | 226.5 | 4.8 | 53.8 | 14.0 |
| −2 1 6 | 1.9969 | 45.38 | 2 | 210.2 | 4.2 | 44.8 | 9.7 |
| 3 −1 4 | 1.9357 | 46.90 | 2 | 204.5 | 3.7 | 40.2 | 7.4 |
| 1 3 7 | 1.9306 | 47.03 | 2 | 178.3 | 2.8 | 45.3 | 9.3 |
| 3 4 2 | 1.9241 | 47.20 | 2 | 193.8 | 3.2 | 42.4 | 8.1 |
| 4 1 −2 | 1.9156 | 47.42 | 2 | 170.4 | 2.5 | 43.4 | 8.4 |
| 3 0 −5 | 1.9084 | 47.61 | 2 | 166.2 | 2.3 | 38.4 | 6.6 |
| 1 4 −2 | 1.8937 | 48.00 | 2 | 240.9 | 4.8 | 54.9 | 13.2 |
| 3 1 −5 | 1.8681 | 48.70 | 2 | 177.3 | 2.5 | 38.9 | 6.5 |
| 3 3 −3 | 1.8415 | 49.45 | 2 | 208.7 | 3.4 | 47.5 | 9.4 |
| 4 −1 0 | 1.8171 | 50.17 | 2 | 166.8 | 2.1 | 39.3 | 6.3 |
| −3 2 4 | 1.8135 | 50.27 | 2 | 162.4 | 2.0 | 40.9 | 6.8 |
| 2 0 −7 | 1.8009 | 50.65 | 2 | 175.4 | 2.3 | 37.6 | 5.7 |
| 1 −2 6 | 1.7977 | 50.74 | 2 | 213.8 | 3.3 | 45.0 | 8.1 |
| 2 −2 5 | 1.7974 | 50.75 | 2 | 238.9 | 4.2 | 52.2 | 10.9 |
| 4 3 4 | 1.7970 | 50.77 | 2 | 179.0 | 2.3 | 49.9 | 9.9 |
| 1 3 −5 | 1.7870 | 51.07 | 2 | 171.6 | 2.1 | 46.1 | 8.4 |
| 3 2 7 | 1.7798 | 51.29 | 2 | 183.4 | 2.4 | 45.6 | 8.2 |
| −4 1 2 | 1.7687 | 51.64 | 2 | 197.5 | 2.7 | 46.7 | 8.5 |
| 4 1 5 | 1.7615 | 51.86 | 2 | 131.6 | 1.2 | 40.7 | 6.4 |
| −1 3 7 | 1.7493 | 52.25 | 2 | 192.6 | 2.5 | 50.2 | 9.6 |
| 4 2 −3 | 1.7426 | 52.47 | 2 | 194.8 | 2.6 | 48.6 | 8.9 |
| 0 4 −3 | 1.7308 | 52.85 | 2 | 163.8 | 1.8 | 40.2 | 6.0 |
| 1 4 7 | 1.7240 | 53.08 | 2 | 189.7 | 2.4 | 41.0 | 6.3 |
| 2 1 −7 | 1.7235 | 53.09 | 2 | 213.1 | 3.0 | 45.8 | 7.8 |
| 2 4 −3 | 1.7188 | 53.25 | 2 | 205.3 | 2.8 | 43.9 | 7.1 |
| 2 5 1 | 1.7080 | 53.62 | 2 | 196.2 | 2.5 | 40.7 | 6.0 |
| 2 3 8 | 1.7036 | 53.76 | 2 | 226.7 | 3.3 | 49.7 | 9.0 |
| 4 −1 3 | 1.6921 | 54.16 | 2 | 156.4 | 1.5 | 40.1 | 5.8 |
| 4 2 6 | 1.6767 | 54.70 | 2 | 179.0 | 2.0 | 42.9 | 6.5 |
| 0 5 1 | 1.6663 | 55.07 | 2 | 173.5 | 1.8 | 52.9 | 9.8 |
| 3 2 8 | 1.6295 | 56.42 | 2 | 254.4 | 3.7 | 65.7 | 14.5 |
| 0 4 −4 | 1.6139 | 57.02 | 2 | 142.2 | 1.1 | 46.6 | 7.2 |
| −3 2 6 | 1.6068 | 57.29 | 2 | 199.0 | 2.2 | 45.8 | 6.9 |
| 3 −3 2 | 1.5996 | 57.57 | 2 | 135.2 | 1.0 | 50.0 | 8.1 |
| 1 5 6 | 1.5925 | 57.86 | 2 | 171.1 | 1.6 | 47.4 | 7.3 |
| 1 3 9 | 1.5923 | 57.86 | 2 | 193.9 | 2.0 | 49.2 | 7.8 |
| 0 5 6 | 1.5380 | 60.11 | 2 | 120.6 | 0.7 | 45.7 | 6.4 |
| 4 5 2 | 1.5011 | 61.75 | 2 | 149.5 | 1.0 | 49.5 | 7.2 |

### Limits

As a test, six supercells were drawn from the harmonic phonons' own distribution of displacements, with zero-point motion. This is the rms force that the harmonic constants miss in them, as a share of the whole, at the first of 100, 300 and 600 K where it passes 40%. The test's supercell is smaller than the phonons', and has harmonic constants of its own. A large share need not shift an element's mean frequency much.

| T (K) | All atoms of S4 | S | Ca | Se | Hf |
| --- | --- | --- | --- | --- | --- |
| 300 | 33% | 30% | 40% | 43% | 23% |
| 600 | 44% | 42% | 46% | 54% | 31% |

Texture, absorption, anomalous scattering and diffuse scattering are left out. In S4 44% of the rms force at 600 K isn't harmonic, so its values at that temperature and above are rough. For Se in S4 43% of the rms force isn't harmonic at 300 K, so that element's motion is rough from there. No separate long-range electric term is added to the phonons, so the splitting of longitudinal from transverse optical modes is missing at Γ and rough near it.

## Local structure and the atoms' vibrations of polymorph S4

The phonons here are calculated in the learned interatomic potential that was used for the structure search.

Total scattering and X-ray absorption fine structure see distances between atoms, blurred by vibration. Neighbours tend to move together, so the blur is less than their separate motions would give. For two atoms joined by the unit vector d, the mean square relative displacement is σ² = d·U₁·d + d·U₂·d − 2⟨(d·u₁)(d·u₂)⟩, where U is an atom's own mean square displacement and the last term is summed over all the phonons with their phases.

### Polymorph S4

The phonons are the learned potential's, from a supercell of 1554 atoms and a mesh of 10×10×6 wave vectors. Distances are those of its static structure, with no thermal expansion.

#### Near contacts

Each row is a set of contacts that symmetry makes equal, in the first shell of its two elements. Two elements are listed if their shortest distance is within 1.25 times the larger of their nearest-neighbour distances. A shell ends at the widest gap in their distances that begins within 1.35 times the shortest. σ² is in Å². The last column is the share of the two atoms' separate motion at 300 K that their moving together removes.

| Pair | Length (Å) | In the primitive cell | σ² at 20 K | σ² at 100 K | σ² at 200 K | σ² at 300 K | σ² at 450 K | σ² at 600 K | Correlation |
| --- | --- | --- | --- | --- | --- | --- | --- | --- | --- |
| S–S | 2.020 | 1 | 0.0021 | 0.0022 | 0.0023 | 0.0027 | 0.0035 | 0.0043 | 94% |
| S–S | 2.040 | 1 | 0.0022 | 0.0022 | 0.0024 | 0.0027 | 0.0035 | 0.0043 | 96% |
| S–S | 2.046 | 1 | 0.0020 | 0.0020 | 0.0021 | 0.0024 | 0.0029 | 0.0036 | 97% |
| S–S | 2.058 | 1 | 0.0021 | 0.0021 | 0.0022 | 0.0025 | 0.0031 | 0.0038 | 97% |
| S–S | 2.060 | 1 | 0.0021 | 0.0021 | 0.0022 | 0.0025 | 0.0032 | 0.0039 | 95% |
| S–S | 2.071 | 1 | 0.0024 | 0.0024 | 0.0026 | 0.0030 | 0.0039 | 0.0049 | 95% |
| S–S | 2.084 | 1 | 0.0022 | 0.0022 | 0.0023 | 0.0027 | 0.0034 | 0.0043 | 94% |
| S–S | 2.092 | 1 | 0.0021 | 0.0021 | 0.0022 | 0.0025 | 0.0031 | 0.0038 | 94% |
| S–S | 2.093 | 1 | 0.0026 | 0.0026 | 0.0029 | 0.0035 | 0.0046 | 0.0058 | 97% |
| S–S | 2.096 | 1 | 0.0021 | 0.0021 | 0.0022 | 0.0025 | 0.0032 | 0.0039 | 98% |
| S–S | 2.110 | 1 | 0.0022 | 0.0022 | 0.0024 | 0.0028 | 0.0035 | 0.0044 | 94% |
| S–S | 2.133 | 1 | 0.0024 | 0.0025 | 0.0028 | 0.0033 | 0.0043 | 0.0055 | 92% |
| Ca–S | 2.746 | 1 | 0.0036 | 0.0040 | 0.0054 | 0.0072 | 0.0103 | 0.0134 | 86% |
| Ca–S | 2.763 | 1 | 0.0040 | 0.0045 | 0.0064 | 0.0087 | 0.0125 | 0.0164 | 88% |
| Ca–S | 2.776 | 1 | 0.0039 | 0.0043 | 0.0059 | 0.0079 | 0.0113 | 0.0147 | 82% |
| Ca–S | 2.783 | 1 | 0.0036 | 0.0043 | 0.0061 | 0.0083 | 0.0118 | 0.0154 | 83% |
| Ca–S | 2.817 | 1 | 0.0039 | 0.0047 | 0.0067 | 0.0092 | 0.0132 | 0.0173 | 67% |
| Ca–S | 2.835 | 1 | 0.0041 | 0.0049 | 0.0070 | 0.0097 | 0.0139 | 0.0183 | 71% |
| Ca–S | 2.840 | 1 | 0.0044 | 0.0053 | 0.0077 | 0.0107 | 0.0154 | 0.0203 | 72% |
| Ca–S | 2.850 | 1 | 0.0043 | 0.0053 | 0.0078 | 0.0109 | 0.0157 | 0.0206 | 71% |
| Ca–S | 2.889 | 1 | 0.0044 | 0.0052 | 0.0076 | 0.0105 | 0.0152 | 0.0200 | 68% |
| Ca–S | 2.994 | 1 | 0.0055 | 0.0073 | 0.0117 | 0.0167 | 0.0244 | 0.0323 | 58% |
| Ca–S | 3.068 | 1 | 0.0066 | 0.0100 | 0.0170 | 0.0246 | 0.0363 | 0.0481 | 56% |
| Ca–S | 3.130 | 1 | 0.0060 | 0.0094 | 0.0159 | 0.0230 | 0.0339 | 0.0450 | 58% |
| Ca–S | 3.147 | 1 | 0.0072 | 0.0122 | 0.0214 | 0.0312 | 0.0461 | 0.0612 | 30% |
| Ca–S | 3.239 | 1 | 0.0074 | 0.0136 | 0.0242 | 0.0353 | 0.0524 | 0.0696 | 36% |
| Ca–S | 3.375 | 1 | 0.0060 | 0.0099 | 0.0170 | 0.0246 | 0.0364 | 0.0482 | 45% |
| Ca–S | 3.635 | 1 | 0.0057 | 0.0091 | 0.0155 | 0.0223 | 0.0329 | 0.0436 | 40% |
| Se–S | 2.159 | 1 | 0.0017 | 0.0017 | 0.0019 | 0.0022 | 0.0029 | 0.0037 | 97% |
| Se–S | 2.176 | 1 | 0.0019 | 0.0019 | 0.0022 | 0.0027 | 0.0036 | 0.0046 | 97% |
| Se–S | 2.195 | 1 | 0.0020 | 0.0020 | 0.0023 | 0.0029 | 0.0038 | 0.0049 | 95% |
| Se–S | 2.198 | 1 | 0.0020 | 0.0020 | 0.0023 | 0.0029 | 0.0039 | 0.0049 | 96% |
| Se–S | 2.220 | 1 | 0.0021 | 0.0021 | 0.0025 | 0.0031 | 0.0041 | 0.0053 | 96% |
| Se–S | 2.243 | 1 | 0.0020 | 0.0020 | 0.0023 | 0.0029 | 0.0038 | 0.0049 | 96% |
| Se–S | 2.263 | 1 | 0.0020 | 0.0021 | 0.0025 | 0.0031 | 0.0042 | 0.0054 | 96% |
| Se–S | 2.303 | 1 | 0.0026 | 0.0029 | 0.0037 | 0.0049 | 0.0069 | 0.0090 | 95% |
| Hf–S | 2.485 | 1 | 0.0020 | 0.0022 | 0.0029 | 0.0038 | 0.0054 | 0.0070 | 85% |
| Hf–S | 2.495 | 1 | 0.0020 | 0.0021 | 0.0026 | 0.0033 | 0.0046 | 0.0060 | 91% |
| Hf–S | 2.496 | 1 | 0.0020 | 0.0021 | 0.0027 | 0.0035 | 0.0048 | 0.0062 | 91% |
| Hf–S | 2.513 | 1 | 0.0021 | 0.0022 | 0.0028 | 0.0036 | 0.0050 | 0.0065 | 91% |
| Hf–S | 2.517 | 1 | 0.0022 | 0.0025 | 0.0033 | 0.0043 | 0.0061 | 0.0079 | 84% |
| Hf–S | 2.521 | 1 | 0.0021 | 0.0022 | 0.0028 | 0.0036 | 0.0050 | 0.0065 | 89% |
| Hf–S | 2.530 | 1 | 0.0021 | 0.0022 | 0.0029 | 0.0037 | 0.0052 | 0.0067 | 91% |
| Hf–S | 2.553 | 1 | 0.0022 | 0.0023 | 0.0030 | 0.0039 | 0.0055 | 0.0071 | 87% |
| Hf–S | 2.557 | 1 | 0.0022 | 0.0025 | 0.0033 | 0.0044 | 0.0062 | 0.0081 | 91% |
| Hf–S | 2.561 | 1 | 0.0022 | 0.0023 | 0.0029 | 0.0038 | 0.0054 | 0.0070 | 92% |
| Hf–S | 2.596 | 1 | 0.0024 | 0.0026 | 0.0034 | 0.0046 | 0.0065 | 0.0085 | 87% |
| Hf–S | 2.597 | 1 | 0.0024 | 0.0026 | 0.0035 | 0.0047 | 0.0066 | 0.0086 | 89% |
| Hf–S | 2.608 | 1 | 0.0023 | 0.0025 | 0.0033 | 0.0044 | 0.0062 | 0.0080 | 87% |
| Hf–S | 2.610 | 1 | 0.0024 | 0.0026 | 0.0036 | 0.0048 | 0.0068 | 0.0088 | 85% |
| Hf–S | 2.613 | 1 | 0.0026 | 0.0030 | 0.0042 | 0.0057 | 0.0082 | 0.0107 | 85% |
| Hf–S | 2.616 | 1 | 0.0025 | 0.0027 | 0.0038 | 0.0051 | 0.0072 | 0.0094 | 88% |
| Hf–S | 2.636 | 1 | 0.0026 | 0.0029 | 0.0041 | 0.0055 | 0.0079 | 0.0103 | 88% |
| Hf–S | 2.644 | 1 | 0.0026 | 0.0030 | 0.0042 | 0.0058 | 0.0083 | 0.0109 | 84% |
| Hf–S | 2.691 | 1 | 0.0027 | 0.0032 | 0.0046 | 0.0063 | 0.0091 | 0.0119 | 83% |
| Hf–S | 2.696 | 1 | 0.0027 | 0.0031 | 0.0045 | 0.0062 | 0.0089 | 0.0117 | 81% |
| Hf–S | 2.714 | 1 | 0.0030 | 0.0036 | 0.0054 | 0.0076 | 0.0109 | 0.0144 | 79% |
| Hf–S | 2.929 | 1 | 0.0045 | 0.0080 | 0.0141 | 0.0205 | 0.0304 | 0.0403 | 59% |
| Ca–Se | 3.265 | 1 | 0.0073 | 0.0167 | 0.0313 | 0.0463 | 0.0690 | 0.0919 | 36% |
| Se–Se | 2.321 | 1 | 0.0016 | 0.0016 | 0.0021 | 0.0028 | 0.0039 | 0.0050 | 98% |
| Se–Se | 2.327 | 1 | 0.0016 | 0.0017 | 0.0021 | 0.0028 | 0.0039 | 0.0051 | 98% |
| Se–Se | 2.334 | 1 | 0.0016 | 0.0017 | 0.0022 | 0.0029 | 0.0041 | 0.0053 | 97% |
| Se–Se | 2.357 | 1 | 0.0017 | 0.0018 | 0.0024 | 0.0032 | 0.0046 | 0.0059 | 97% |
| Hf–Se | 2.794 | 1 | 0.0019 | 0.0024 | 0.0038 | 0.0055 | 0.0080 | 0.0106 | 85% |

Where a shell is narrow, a measurement sees its thermal σ² and the static variance of its lengths added together. By kind, and split at any gap of over 0.2 Å, these are:

| Pair | Contacts in the primitive cell | Mean length (Å) | Static variance (Å²) | Thermal σ² at 20 K (Å²) | At 300 K | Range of lengths (Å) | Range of σ² at 300 K |
| --- | --- | --- | --- | --- | --- | --- | --- |
| S–S | 12 | 2.075 | 0.0009 | 0.0022 | 0.0028 | 2.020 to 2.133 | 0.0024 to 0.0035 |
| Ca–S from 2.75 Å | 15 | 2.950 | 0.0362 | 0.0050 | 0.0159 | 2.746 to 3.375 | 0.0072 to 0.0353 |
| Ca–S from 3.63 Å | 1 | 3.635 | 0.0000 | 0.0057 | 0.0223 | 3.635 to 3.635 | 0.0223 to 0.0223 |
| Se–S | 8 | 2.220 | 0.0020 | 0.0020 | 0.0031 | 2.159 to 2.303 | 0.0022 to 0.0049 |
| Hf–S from 2.48 Å | 21 | 2.583 | 0.0045 | 0.0024 | 0.0047 | 2.485 to 2.714 | 0.0033 to 0.0076 |
| Hf–S from 2.93 Å | 1 | 2.929 | 0.0000 | 0.0045 | 0.0205 | 2.929 to 2.929 | 0.0205 to 0.0205 |
| Ca–Se | 1 | 3.265 | 0.0000 | 0.0073 | 0.0463 | 3.265 to 3.265 | 0.0463 to 0.0463 |
| Se–Se | 4 | 2.335 | 0.0002 | 0.0016 | 0.0029 | 2.321 to 2.357 | 0.0028 to 0.0032 |
| Hf–Se | 1 | 2.794 | 0.0000 | 0.0019 | 0.0055 | 2.794 to 2.794 | 0.0055 to 0.0055 |

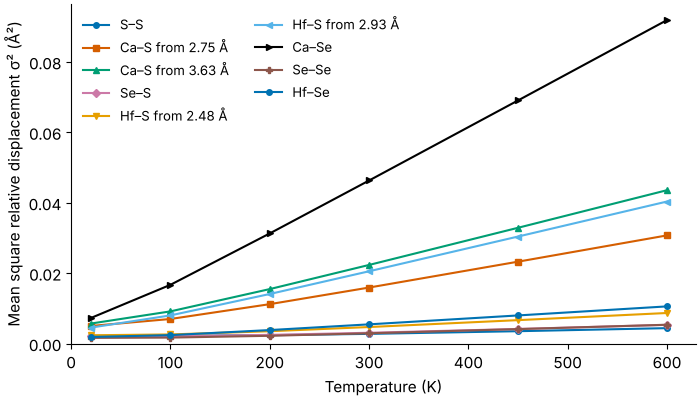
The mean σ² of each kind of near contact in S4. A stiff bond has a small value that rises slowly.

#### Pair distribution

Every pair within 13.5 Å adds a Gaussian of variance σ² at its distance. With ρᵢⱼ(r) the pairs of two elements per Å and per atom, each counted from both of its atoms, ρ the atoms per Å³ and w an element's weight, G(r) = Σ wᵢ·wⱼ·ρᵢⱼ(r)/(⟨w⟩²·r) − 4πr·ρ. Here ρ = 1/26.205. For X-rays w is taken as the atomic number, and for neutrons it is the natural element's scattering length in pymatgen's table. At 300 K, in 1/Å²:

| r (Å) | X-rays | neutrons |
| --- | --- | --- |
| 1.20 | −0.58 | −0.58 |
| 1.30 | −0.62 | −0.62 |
| 1.40 | −0.67 | −0.67 |
| 1.50 | −0.72 | −0.72 |
| 1.60 | −0.77 | −0.77 |
| 1.70 | −0.82 | −0.82 |
| 1.80 | −0.86 | −0.86 |
| 1.90 | −0.90 | −0.90 |
| 2.00 | −0.53 | −0.54 |
| 2.10 | 0.01 | 0.06 |
| 2.20 | 0.11 | 0.44 |
| 2.30 | 0.42 | 1.27 |
| 2.40 | 0.00 | 0.23 |
| 2.50 | 1.70 | 0.52 |
| 2.60 | 1.99 | 0.68 |
| 2.70 | 0.61 | 0.01 |
| 2.80 | −0.14 | −0.29 |
| 2.90 | −0.76 | −0.75 |
| 3.00 | −0.97 | −0.93 |
| 3.10 | −0.87 | −0.79 |
| 3.20 | −0.69 | −0.55 |
| 3.30 | −0.42 | −0.20 |
| 3.40 | 0.13 | 0.38 |
| 3.50 | 1.24 | 1.19 |
| 3.60 | 1.43 | 1.28 |
| 3.70 | 0.33 | 0.58 |
| 3.80 | −0.07 | 0.16 |
| 3.90 | 0.00 | 0.05 |
| 4.00 | 0.05 | 0.00 |
| 4.10 | −0.18 | −0.20 |
| 4.20 | −0.49 | −0.40 |
| 4.30 | −0.72 | −0.55 |
| 4.40 | −0.83 | −0.59 |
| 4.50 | −0.73 | −0.47 |
| 4.60 | −0.51 | −0.26 |
| 4.70 | −0.29 | −0.07 |
| 4.80 | −0.15 | 0.01 |
| 4.90 | −0.10 | −0.03 |
| 5.00 | −0.10 | −0.11 |
| 5.10 | −0.14 | −0.16 |
| 5.20 | −0.12 | −0.11 |
| 5.30 | −0.09 | −0.03 |
| 5.40 | −0.08 | 0.03 |
| 5.50 | −0.02 | 0.12 |
| 5.60 | 0.16 | 0.26 |
| 5.70 | 0.32 | 0.34 |
| 5.80 | 0.31 | 0.29 |
| 5.90 | 0.16 | 0.15 |
| 6.00 | 0.01 | 0.01 |
| 6.10 | −0.11 | −0.10 |
| 6.20 | −0.20 | −0.17 |
| 6.30 | −0.27 | −0.24 |
| 6.40 | −0.41 | −0.39 |
| 6.50 | −0.54 | −0.52 |
| 6.60 | −0.50 | −0.49 |
| 6.70 | −0.29 | −0.31 |
| 6.80 | −0.04 | −0.09 |
| 6.90 | 0.16 | 0.08 |
| 7.00 | 0.26 | 0.15 |
| 7.10 | 0.23 | 0.13 |
| 7.20 | 0.12 | 0.06 |
| 7.30 | 0.10 | 0.05 |
| 7.40 | 0.14 | 0.10 |
| 7.50 | 0.20 | 0.16 |
| 7.60 | 0.24 | 0.21 |
| 7.70 | 0.25 | 0.23 |
| 7.80 | 0.22 | 0.22 |
| 7.90 | 0.23 | 0.22 |
| 8.00 | 0.37 | 0.28 |

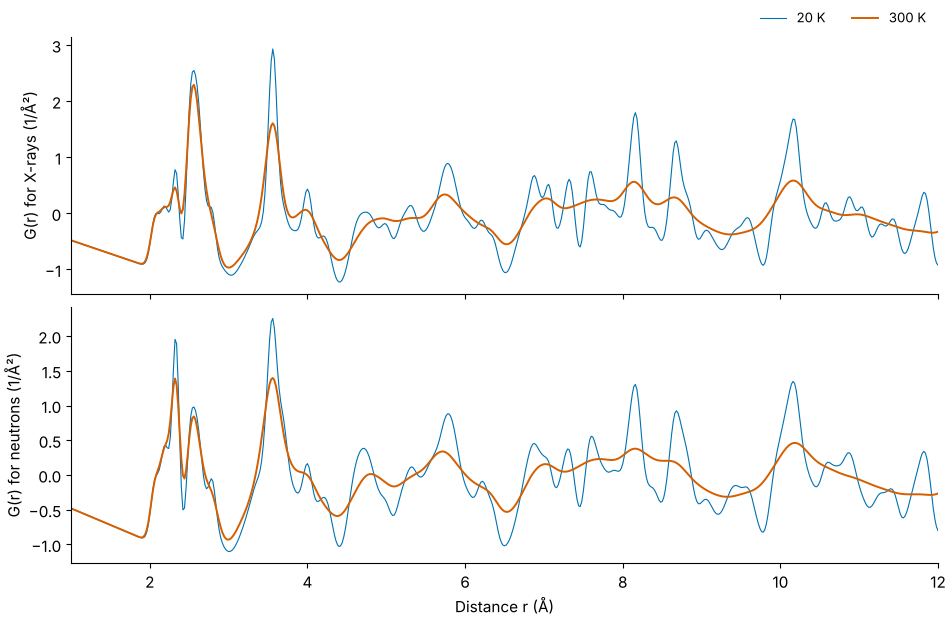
The reduced pair distribution function of S4 at 20 and 300 K, weighted for X-rays and for neutrons. The peaks' widths come from harmonic vibration alone, with no instrument's blur.

#### Kinetic energies and isotopes

An atom's kinetic energy K is half of its share of every mode's energy, and its mean force constant is its mass times its mean square angular frequency. K exceeds the classical 3kT/2 by an amount that, when hot, goes as the force constant over the mass, so among one element's sites the stiffest draws the heavy isotopes most. Modes too soft to count elsewhere are given their classical energy here. For a nominal isotope one unit heavier than the element's mean mass m, whether or not it has one, ln β = (K/kT − 3/2)/(m + 1), to first order in the mass. For the first site below at 300 K that is (44.407/25.852 − 1.5)/(32.06 + 1) = 6.59×10⁻³. Between two phases at equilibrium the difference of their 1000 ln β is the vibrational part of the fractionation, per thousand. In the heaviest elements the nucleus's size matters more.

| Element | Atoms | Nearest neighbour (Å) | K at 20 K (meV) | K at 300 K | K at 600 K | Force constant (N/m) | 1000 ln β at 300 K | At 600 K |
| --- | --- | --- | --- | --- | --- | --- | --- | --- |
| S | 1 | 2.046 | 21.983 | 44.407 | 80.516 | 153 | 6.59 | 1.73 |
| S | 1 | 2.159 | 22.635 | 44.484 | 80.529 | 153 | 6.68 | 1.74 |
| S | 1 | 2.058 | 22.083 | 44.195 | 80.394 | 147 | 6.34 | 1.66 |
| S | 1 | 2.096 | 23.075 | 44.533 | 80.563 | 155 | 6.73 | 1.76 |
| S | 1 | 2.110 | 24.028 | 44.549 | 80.553 | 154 | 6.75 | 1.75 |
| S | 1 | 2.110 | 23.626 | 44.323 | 80.434 | 148 | 6.49 | 1.68 |
| S | 1 | 2.084 | 23.490 | 44.423 | 80.495 | 152 | 6.60 | 1.72 |
| S | 1 | 2.092 | 23.262 | 44.463 | 80.528 | 154 | 6.65 | 1.74 |
| S | 1 | 2.096 | 22.440 | 44.218 | 80.397 | 147 | 6.36 | 1.66 |
| S | 1 | 2.020 | 22.151 | 44.355 | 80.474 | 151 | 6.53 | 1.71 |
| S | 1 | 2.243 | 23.573 | 44.216 | 80.358 | 144 | 6.36 | 1.64 |
| S | 1 | 2.020 | 23.708 | 45.614 | 81.178 | 188 | 8.00 | 2.12 |
| S | 1 | 2.058 | 25.657 | 45.843 | 81.274 | 193 | 8.27 | 2.18 |
| S | 1 | 2.040 | 22.914 | 44.902 | 80.777 | 167 | 7.17 | 1.88 |
| S | 1 | 2.517 | 23.467 | 43.680 | 80.061 | 128 | 5.74 | 1.47 |
| S | 1 | 2.485 | 23.551 | 43.854 | 80.158 | 133 | 5.94 | 1.52 |
| S | 1 | 2.176 | 23.047 | 44.445 | 80.493 | 151 | 6.63 | 1.72 |
| S | 1 | 2.040 | 22.355 | 44.720 | 80.675 | 161 | 6.95 | 1.82 |
| S | 1 | 2.071 | 23.112 | 44.745 | 80.671 | 161 | 6.98 | 1.82 |
| S | 1 | 2.092 | 24.855 | 45.081 | 80.850 | 170 | 7.37 | 1.93 |
| S | 1 | 2.195 | 23.203 | 44.452 | 80.495 | 151 | 6.64 | 1.72 |
| S | 1 | 2.046 | 24.891 | 45.470 | 81.072 | 182 | 7.83 | 2.06 |
| S | 1 | 2.060 | 23.675 | 44.854 | 80.734 | 164 | 7.11 | 1.86 |
| S | 1 | 2.071 | 22.059 | 44.672 | 80.657 | 161 | 6.90 | 1.81 |
| Ca | 1 | 2.776 | 14.024 | 40.771 | 78.566 | 64 | 1.88 | 0.48 |
| Ca | 1 | 2.746 | 17.061 | 41.666 | 79.025 | 94 | 2.72 | 0.69 |
| Se | 1 | 2.321 | 12.641 | 40.790 | 78.580 | 129 | 0.97 | 0.25 |
| Se | 1 | 2.198 | 13.056 | 40.998 | 78.693 | 144 | 1.07 | 0.27 |
| Se | 1 | 2.195 | 12.788 | 41.103 | 78.755 | 152 | 1.12 | 0.29 |
| Se | 1 | 2.220 | 12.810 | 40.961 | 78.673 | 141 | 1.06 | 0.27 |
| Se | 1 | 2.327 | 12.893 | 40.835 | 78.602 | 132 | 0.99 | 0.25 |
| Se | 1 | 2.327 | 12.670 | 40.836 | 78.604 | 132 | 1.00 | 0.25 |
| Se | 1 | 2.159 | 14.176 | 41.361 | 78.888 | 169 | 1.25 | 0.32 |
| Se | 1 | 2.176 | 13.014 | 41.182 | 78.798 | 157 | 1.16 | 0.30 |
| Hf | 1 | 2.496 | 11.907 | 40.508 | 78.437 | 251 | 0.37 | 0.09 |
| Hf | 1 | 2.495 | 12.318 | 40.621 | 78.494 | 267 | 0.40 | 0.10 |
| Hf | 1 | 2.485 | 12.055 | 40.585 | 78.477 | 262 | 0.39 | 0.10 |

### Limits

As a test, six supercells were drawn from the harmonic phonons' own distribution of displacements, with zero-point motion. This is the rms force that the harmonic constants miss in them, as a share of the whole, at the first of 100, 300 and 600 K where it passes 40%. The test's supercell is smaller than the phonons', and has harmonic constants of its own. A large share need not shift an element's mean frequency much.

| T (K) | All atoms of S4 | S | Ca | Se | Hf |
| --- | --- | --- | --- | --- | --- |
| 300 | 33% | 30% | 40% | 43% | 23% |
| 600 | 44% | 42% | 46% | 54% | 31% |

The motion is harmonic, so the peaks are symmetric. These values have no error bar of their own. In S4 44% of the rms force at 600 K isn't harmonic, so its values at that temperature and above are rough. For Se in S4 43% of the rms force isn't harmonic at 300 K, so that element's motion is rough from there. No separate long-range electric term is added to the phonons, so the splitting of longitudinal from transverse optical modes is missing at Γ and rough near it.

## Optical properties of Ca2Hf3Se8S24 in polymorph S4

It is one ordered structure, in space group P1.

#### Set-up

The cell has 37 atoms, and these vectors in Å, which fix the axes x, y and z and all fractional coordinates: a₁ = (8.2037, 0.0085, -0.0040); a₂ = (2.3589, 8.3595, -0.0102); a₃ = (1.7510, 3.7976, 14.3242). The ground state is that of r²SCAN+rVV10 in VASP, at 600 eV on a 2×2×2 mesh, with 248 valence electrons.

```
       N       E                     dE             d eps       ncg     rms          rms(c)
DAV:   1    -0.489681944197E+03   -0.48968E+03   -0.95221E+00  2984   0.945E+00    0.508E+01
DAV:   2    -0.489670524774E+03    0.11419E-01   -0.77721E-01  4288   0.388E+00    0.457E+01
DAV:   3    -0.490200424248E+03   -0.52990E+00   -0.30156E+00  3880   0.520E+00    0.100E+02
DAV:   4    -0.489619491988E+03    0.58093E+00   -0.19819E+00  3856   0.462E+00    0.290E+00
DAV:   5    -0.489645919772E+03   -0.26428E-01   -0.26814E-01  3816   0.132E+00    0.643E+00
DAV:   6    -0.489645593481E+03    0.32629E-03   -0.11229E-02  3872   0.400E-01    0.295E+00
DAV:   7    -0.489645212452E+03    0.38103E-03   -0.18998E-03  3888   0.131E-01    0.128E+00
DAV:   8    -0.489645165617E+03    0.46835E-04   -0.49620E-04  4048   0.647E-02    0.301E-01
DAV:   9    -0.489645164839E+03    0.77777E-06   -0.52879E-05  2896   0.234E-02
   1 F= -.48964516E+03 E0= -.48964516E+03  d E =-.233019E-25
```

Its density was then held while many empty bands were found on other meshes. ε₂ is the sum of the squared dipoles of all the vertical transitions at each energy, integrated by tetrahedra, and ε₁ follows from it by the Kramers–Kronig relation. This treats electrons and holes as independent, so it has no excitons, no local fields and no transitions that need a phonon. These are the optical run's main settings.

```
ENCUT = 600
NBANDS = 399
ISMEAR = -5
SIGMA = 0.03
METAGGA = R2SCAN
LUSE_VDW = True
BPARAM = 11.95
CPARAM = 0.0093
ICHARG = 11
LOPTICS = True
OMEGAMAX = 120
NEDOS = 12001
CSHIFT = 1e-06
```

#### Convergence

On the 3×3×1 mesh VASP's real part begins with the static tensor:

```
  frequency dependent      REAL DIELECTRIC FUNCTION (independent particle, no local field effects) density-density
     E(ev)        X           Y           Z          XY          YZ          ZX
    0.000000    6.486064    6.764448    6.486433    0.199204   -0.019644    0.580280
```

On the 4×4×2 mesh VASP's real part begins with the static tensor:

```
  frequency dependent      REAL DIELECTRIC FUNCTION (independent particle, no local field effects) density-density
     E(ev)        X           Y           Z          XY          YZ          ZX
    0.000000    6.378007    6.668767    6.347355    0.208656   -0.027274    0.573334
```

| Mesh | Distinct points | Bands | Complete to (eV) | Least direct gap (eV) | ε₁(0) along x | Along y | Along z | Mean |
| --- | --- | --- | --- | --- | --- | --- | --- | --- |
| 3×3×1 | 5 | 400 | 21.32 | 1.545 | 6.486 | 6.764 | 6.486 | 6.579 |
| 4×4×2 | 20 | 400 | 21.25 | 1.524 | 6.378 | 6.669 | 6.347 | 6.465 |

A run is complete up to its top band's lowest level, measured from the valence top. VASP rounds the number of bands up to suit its processors, so two meshes can have unlike numbers. The finer mesh is the one used from here on. As a check, the static limit was also summed directly from the dipoles at the mesh's points, as ε = 1 + (8π e²/V) Σ w r²/ΔE, where r² is the squared dipole as a mean over x, y and z, with e² = 14.400 eV Å, V = 982.39 Å³ and w each point's weight with its spins. That gives 6.461, against 6.465 from VASP. Up to 19 eV, where both runs are complete, this sum is 6.408 on the coarser mesh and 6.398 on the finer. The table shows how this sum and the oscillator strengths build up with the transitions' energy.

| Up to (eV) | ε₁(0) so far | Electrons' worth of strength |
| --- | --- | --- |
| 2 | 1.089 | 0.22 |
| 3 | 1.784 | 3.51 |
| 4 | 2.720 | 11.74 |
| 5 | 3.462 | 22.30 |
| 6 | 4.040 | 34.81 |
| 7 | 4.604 | 51.72 |
| 8 | 5.064 | 70.08 |
| 9 | 5.449 | 89.86 |
| 10 | 5.734 | 108.06 |
| 12 | 6.081 | 137.49 |
| 14 | 6.260 | 158.79 |
| 16 | 6.345 | 172.12 |
| 18 | 6.385 | 180.32 |
| 20 | 6.407 | 185.82 |
| 22 | 6.418 | 189.43 |
| 24 | 6.424 | 191.48 |
| 26 | 6.427 | 192.96 |
| 28 | 6.438 | 198.61 |
| 30 | 6.442 | 200.93 |
| all | 6.461 | 219.95 |

A complete set of bands would give about the cell's 248 electrons, so 28 are missing, all in transitions above 21.25 eV. One electron's strength at the energy ΔE adds (4π e² ħ²/mV)/ΔE² = 1.40 eV²/ΔE² to the static permittivity. So the permittivity here is too low, by at most 28 × 1.40/21.25² = 0.09, and by less as far as those transitions lie higher.

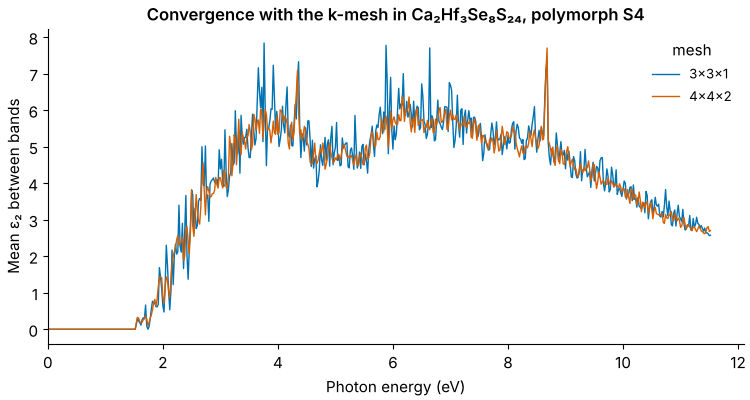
The mean ε₂ of transitions between bands on each k-mesh, as calculated, with no shift and no further smoothing.

#### The gap

The band edges were sought on the finer mesh and in a further run at the held density, at Γ and at the band edges' own points. These are VASP's levels in eV round the gap, where the edges and the least direct gap lie.

```
 k-point     1 :       0.0000    0.5000    0.5000
  band No.  band energies     occupation
    123       2.5893      2.00000
    124       2.7485      2.00000
    125       4.2730      0.00000
    126       4.5465      0.00000
 k-point     3 :       0.0000    0.0000    0.5000
  band No.  band energies     occupation
    123       2.5904      2.00000
    124       2.6711      2.00000
    125       4.2029      0.00000
    126       4.6397      0.00000
```

So r²SCAN+rVV10 has the valence top at (0, 0.5, 0.5) and the conduction bottom at (0, 0, 0.5), and its gap is 4.2029 − 2.7485 = 1.454 eV. The least direct gap is 1.524 eV, at (0, 0.5, 0.5).

A semilocal functional tends to make gaps too narrow, so the levels were calculated again in the hybrid HSE06. A gap needs fewer k-points than a spectrum does. It was run at 500 eV on a 2×2×1 mesh, with the band edges' own points added at no weight where the mesh lacks them. r²SCAN was run first with the same settings and no rVV10, to give the starting orbitals and a gap to compare with.

```
 k-point     5 :      -0.3333    0.3333    0.5000
  band No.  band energies     occupation
    123       2.6074      2.00000
    124       2.7515      2.00000
    125       4.3181      0.00000
    126       4.6074      0.00000
 k-point     6 :       0.0000    0.0000    0.5000
  band No.  band energies     occupation
    123       2.6043      2.00000
    124       2.6863      2.00000
    125       4.2253      0.00000
    126       4.6611      0.00000
```

Its gap is 4.2253 − 2.7515 = 1.474 eV, and its least direct gap among these few points 1.539 eV. The hybrid then took these settings and cycles.

```
ENCUT = 500
NBANDS = 160
GGA = PE
LHFCALC = True
HFSCREEN = 0.20787
PRECFOCK = Fast
```

```
       N       E                     dE             d eps       ncg     rms          rms(c)
DAV:   1    -0.239705390617E+03   -0.23971E+03   -0.71067E+00  2320   0.917E+00    0.172E+02
DAV:   2    -0.239813749256E+03   -0.10836E+00   -0.71275E-01  3248   0.306E+00    0.186E+02
DAV:   3    -0.239804723737E+03    0.90255E-02   -0.34832E-02  3168   0.564E-01    0.151E+02
DAV:   4    -0.239800539477E+03    0.41843E-02   -0.13929E-02  2688   0.290E-01    0.119E+02
DAV:   5    -0.239799849748E+03    0.68973E-03   -0.53988E-03  2800   0.204E-01    0.927E+01
DAV:   6    -0.239799663679E+03    0.18607E-03   -0.10219E-03  1568   0.110E-01    0.703E+01
DAV:   7    -0.239799613767E+03    0.49911E-04   -0.59579E-04  1256   0.129E-01
   1 F= -.23979961E+03 E0= -.23979961E+03  d E =-.328429E-28
```

These are its levels at every point that was run.

```
 k-point     1 :       0.0000    0.0000    0.0000
  band No.  band energies     occupation
    123       2.2425      2.00000
    124       2.3124      2.00000
    125       4.5781      0.00000
    126       4.9623      0.00000
 k-point     2 :       0.5000    0.0000    0.0000
  band No.  band energies     occupation
    123       2.2351      2.00000
    124       2.2983      2.00000
    125       4.6624      0.00000
    126       4.8141      0.00000
 k-point     3 :       0.0000    0.5000    0.0000
  band No.  band energies     occupation
    123       2.2596      2.00000
    124       2.3659      2.00000
    125       4.6143      0.00000
    126       4.9240      0.00000
 k-point     4 :       0.5000    0.5000    0.0000
  band No.  band energies     occupation
    123       2.1812      2.00000
    124       2.3563      2.00000
    125       4.6533      0.00000
    126       4.7033      0.00000
 k-point     5 :      -0.3333    0.3333    0.5000
  band No.  band energies     occupation
    123       2.2256      2.00000
    124       2.3867      2.00000
    125       4.6505      0.00000
    126       4.9213      0.00000
 k-point     6 :       0.0000    0.0000    0.5000
  band No.  band energies     occupation
    123       2.2473      2.00000
    124       2.3121      2.00000
    125       4.5710      0.00000
    126       4.9798      0.00000
```

The valence top lies at (-0.333, 0.333, 0.5) and the conduction bottom at (0, 0, 0.5), so the gap is 4.5710 − 2.3867 = 2.184 eV. Among these points the least direct gap is 2.248 eV, at (0, 0.5, 0). At the same settings the hybrid thus changes the gap by +0.710 eV. Those settings, with no rVV10, a lower cutoff and fewer points, take the gap from r²SCAN+rVV10's 1.454 to 1.474 eV, which no error bar here covers. Against the gap of the spectrum's own bands, HSE06's lies 2.1843 − 1.4544 = 0.7299 eV higher. Moving all their empty levels up by that puts their least direct gap at 1.524 + 0.730 = 2.25 eV.

For an error bar both were run again on a 1×1×1 mesh. First r²SCAN, then HSE06:

```
 k-point     2 :      -0.3333    0.3333    0.5000
  band No.  band energies     occupation
    123       2.6154      2.00000
    124       2.7583      2.00000
    125       4.3096      0.00000
    126       4.6000      0.00000
 k-point     3 :       0.0000    0.0000    0.5000
  band No.  band energies     occupation
    123       2.6081      2.00000
    124       2.6949      2.00000
    125       4.2192      0.00000
    126       4.6574      0.00000
```

```
 k-point     2 :      -0.3333    0.3333    0.5000
  band No.  band energies     occupation
    123       2.2510      2.00000
    124       2.4124      2.00000
    125       4.6318      0.00000
    126       4.9033      0.00000
 k-point     3 :       0.0000    0.0000    0.5000
  band No.  band energies     occupation
    123       2.2083      2.00000
    124       2.2740      2.00000
    125       4.5806      0.00000
    126       4.9968      0.00000
```

Here the gaps are 4.2192 − 2.7583 = 1.461 eV and 4.5806 − 2.4124 = 2.168 eV, so the hybrid's change is +0.707 eV. HSE06's gaps on the two meshes differ by |2.1843 − 2.1682| = 0.0161 eV.

Heavy atoms' orbitals make up part of the band edges, so r²SCAN was also run with spinors and spin–orbit coupling, self-consistently on a 2×2×1 mesh with the band edges' own points added. Without the coupling it gave edges that are already printed above. These are the edges with it, where each level holds one electron.

```
 k-point     5 :      -0.3333    0.3333    0.5000
  band No.  band energies     occupation
    245       2.5990      1.00000
    246       2.6194      1.00000
    247       2.7452      1.00000
    248       2.7649      1.00000
    249       4.3116      0.00000
    250       4.3221      0.00000
    251       4.5964      0.00000
    252       4.6121      0.00000
 k-point     6 :       0.0000    0.0000    0.5000
  band No.  band energies     occupation
    245       2.6065      1.00000
    246       2.6065      1.00000
    247       2.6958      1.00000
    248       2.6959      1.00000
    249       4.2246      0.00000
    250       4.2246      0.00000
    251       4.6552      0.00000
    252       4.6552      0.00000
```

The gap goes from 4.2253 − 2.7515 = 1.474 eV to 4.2246 − 2.7649 = 1.460 eV, a change of -0.014 eV. Added to HSE06's gap, that gives 2.17 eV. The spectrum below leaves the coupling out.

#### Which transitions are allowed

A transition's oscillator strength along an axis is f = ΔE |r|² / (ħ²/2m), with r the dipole between its two states, read from VASP's file WAVEDER. It is added up over degenerate levels, for one spin. ħ²/2m is 3.810 eV Å². Here and below, physical constants are CODATA's. V1 is the highest filled band and C1 the lowest empty one. Here a transition counts as allowed if f reaches 0.05 along some axis, as forbidden if it stays under 0.001, and as weak in between. These are the lowest at the points of the further run, among those from at most the 11 highest filled bands to at most the 7 lowest empty ones, with r²SCAN+rVV10's own energies.

At (0, 0.5, 0.5):

| ΔE (eV) | From | To | r² along x, y, z (Å²) | f along x | f along y | f along z | Kind |
| --- | --- | --- | --- | --- | --- | --- | --- |
| 1.524 | V1 (S p 50% and Se p 40%) | C1 (S p 67% and S s 13%) | 0.0323, 0.0173, 0.0382 | 0.0129 | 0.0069 | 0.0153 | weak |
| 1.684 | V2 (Se p 64% and S p 27%) | C1 (S p 67% and S s 13%) | 0.0048, 0.0012, 0.0620 | 0.0021 | 0.0005 | 0.0274 | weak |
| 1.798 | V1 (S p 50% and Se p 40%) | C2 (S p 65% and S s 18%) | 0.0204, 0.0895, 0.0129 | 0.0097 | 0.0423 | 0.0061 | weak |
| 1.896 | V1 (S p 50% and Se p 40%) | C3 (S p 45%, Hf d 25% and Se p 15%) | 0.0002, 0.0524, 0.0068 | 0.0001 | 0.0261 | 0.0034 | weak |
| 1.900 | V3 (S p 49% and Se p 41%) | C1 (S p 67% and S s 13%) | 0.1594, 0.0114, 0.0100 | 0.0795 | 0.0057 | 0.0050 | allowed |
| 1.957 | V2 (Se p 64% and S p 27%) | C2 (S p 65% and S s 18%) | 0.0992, 0.0064, 0.0089 | 0.0510 | 0.0033 | 0.0046 | allowed |
| 1.969 | V4 (Se p 51% and S p 37%) | C1 (S p 67% and S s 13%) | 0.0396, 0.0010, 0.0786 | 0.0205 | 0.0005 | 0.0406 | weak |
| 2.018 | V1 (S p 50% and Se p 40%) | C4 (S p 37%, Se p 31% and Hf d 17%) | 0.0005, 0.0059, 0.0746 | 0.0002 | 0.0032 | 0.0395 | weak |
| 2.055 | V2 (Se p 64% and S p 27%) | C3 (S p 45%, Hf d 25% and Se p 15%) | 0.0178, 0.0090, 0.0162 | 0.0096 | 0.0049 | 0.0087 | weak |
| 2.058 | V5 (Se p 56% and S p 34%) | C1 (S p 67% and S s 13%) | 0.0083, 0.0137, 0.0143 | 0.0045 | 0.0074 | 0.0077 | weak |
| 2.156 | V1 (S p 50% and Se p 40%) | C5 (Se p 54% and S p 19%) | 0.0261, 0.2934, 0.0007 | 0.0148 | 0.1660 | 0.0004 | allowed |
| 2.174 | V3 (S p 49% and Se p 41%) | C2 (S p 65% and S s 18%) | 0.0465, 0.0413, 0.0021 | 0.0265 | 0.0235 | 0.0012 | weak |

At (-0.333, 0.333, 0.5):

| ΔE (eV) | From | To | r² along x, y, z (Å²) | f along x | f along y | f along z | Kind |
| --- | --- | --- | --- | --- | --- | --- | --- |
| 1.560 | V1 (Se p 62% and S p 29%) | C1 (S p 70% and S s 13%) | 0.0136, 0.0224, 0.0060 | 0.0056 | 0.0092 | 0.0024 | weak |
| 1.707 | V2 (Se p 47% and S p 43%) | C1 (S p 70% and S s 13%) | 0.0467, 0.0065, 0.0204 | 0.0209 | 0.0029 | 0.0091 | weak |
| 1.845 | V1 (Se p 62% and S p 29%) | C2 (S p 43%, Se p 30% and Hf d 11%) | 0.0562, 0.0618, 0.0668 | 0.0272 | 0.0299 | 0.0324 | weak |
| 1.902 | V1 (Se p 62% and S p 29%) | C3 (S p 44%, Se p 26% and Hf d 11%) | 0.0123, 0.0395, 0.0245 | 0.0061 | 0.0197 | 0.0122 | weak |
| 1.911 | V3 (Se p 51% and S p 39%) | C1 (S p 70% and S s 13%) | 0.0164, 0.0079, 0.0255 | 0.0082 | 0.0040 | 0.0128 | weak |
| 1.976 | V4 (S p 50% and Se p 39%) | C1 (S p 70% and S s 13%) | 0.1028, 0.0515, 0.0322 | 0.0533 | 0.0267 | 0.0167 | allowed |
| 1.992 | V2 (Se p 47% and S p 43%) | C2 (S p 43%, Se p 30% and Hf d 11%) | 0.0185, 0.0156, 0.0344 | 0.0097 | 0.0082 | 0.0180 | weak |
| 2.005 | V1 (Se p 62% and S p 29%) | C4 (S p 41%, Hf d 23% and Se p 17%) | 0.0159, 0.0336, 0.0079 | 0.0084 | 0.0177 | 0.0042 | weak |
| 2.048 | V2 (Se p 47% and S p 43%) | C3 (S p 44%, Se p 26% and Hf d 11%) | 0.0270, 0.0279, 0.0022 | 0.0145 | 0.0150 | 0.0012 | weak |
| 2.104 | V5 (Se p 52% and S p 40%) | C1 (S p 70% and S s 13%) | 0.0292, 0.0024, 0.0276 | 0.0162 | 0.0013 | 0.0153 | weak |
| 2.152 | V2 (Se p 47% and S p 43%) | C4 (S p 41%, Hf d 23% and Se p 17%) | 0.0491, 0.0024, 0.0286 | 0.0277 | 0.0014 | 0.0162 | weak |
| 2.160 | V1 (Se p 62% and S p 29%) | C5 (Se p 41%, S p 29% and Hf d 13%) | 0.0837, 0.1545, 0.0505 | 0.0474 | 0.0876 | 0.0286 | allowed |

At (0, 0, 0.5):

| ΔE (eV) | From | To | r² along x, y, z (Å²) | f along x | f along y | f along z | Kind |
| --- | --- | --- | --- | --- | --- | --- | --- |
| 1.532 | V1 (Se p 56% and S p 35%) | C1 (S p 70% and S s 14%) | 0.0292, 0.0121, 0.0096 | 0.0118 | 0.0049 | 0.0039 | weak |
| 1.612 | V2 (Se p 60% and S p 32%) | C1 (S p 70% and S s 14%) | 0.0317, 0.0034, 0.0675 | 0.0134 | 0.0014 | 0.0286 | weak |
| 1.732 | V3 (Se p 47% and S p 42%) | C1 (S p 70% and S s 14%) | 0.0022, 0.0012, 0.0670 | 0.0010 | 0.0005 | 0.0304 | weak |
| 1.859 | V4 (Se p 77% and S p 17%) | C1 (S p 70% and S s 14%) | 0.0139, 0.0010, 0.1019 | 0.0068 | 0.0005 | 0.0497 | weak |
| 1.876 | V5 (S p 55% and Se p 32%) | C1 (S p 70% and S s 14%) | 0.0433, 0.0002, 0.0232 | 0.0213 | 0.0001 | 0.0114 | weak |
| 1.969 | V1 (Se p 56% and S p 35%) | C2 (S p 42%, Se p 27% and Hf d 18%) | 0.1492, 0.0090, 0.0225 | 0.0771 | 0.0047 | 0.0116 | allowed |
| 2.007 | V1 (Se p 56% and S p 35%) | C3 (S p 39%, Hf d 34% and Se p 13%) | 0.0191, 0.0478, 0.0001 | 0.0101 | 0.0252 | 0.0000 | weak |
| 2.049 | V2 (Se p 60% and S p 32%) | C2 (S p 42%, Se p 27% and Hf d 18%) | 0.0368, 0.0116, 0.0567 | 0.0198 | 0.0063 | 0.0305 | weak |
| 2.085 | V6 (Se p 54% and S p 37%) | C1 (S p 70% and S s 14%) | 0.1192, 0.0007, 0.0504 | 0.0652 | 0.0004 | 0.0276 | allowed |
| 2.087 | V2 (Se p 60% and S p 32%) | C3 (S p 39%, Hf d 34% and Se p 13%) | 0.0000, 0.0000, 0.0910 | 0.0000 | 0.0000 | 0.0498 | weak |
| 2.135 | V1 (Se p 56% and S p 35%) | C4 (S p 54% and Se p 22%) | 0.0522, 0.0373, 0.0009 | 0.0292 | 0.0209 | 0.0005 | weak |
| 2.168 | V3 (Se p 47% and S p 42%) | C2 (S p 42%, Se p 27% and Hf d 18%) | 0.0070, 0.0291, 0.0021 | 0.0040 | 0.0165 | 0.0012 | weak |

At Γ:

| ΔE (eV) | From | To | r² along x, y, z (Å²) | f along x | f along y | f along z | Kind |
| --- | --- | --- | --- | --- | --- | --- | --- |
| 1.545 | V1 (Se p 58% and S p 32%) | C1 (S p 70% and S s 13%) | 0.0001, 0.0002, 0.0240 | 0.0001 | 0.0001 | 0.0097 | weak |
| 1.629 | V2 (Se p 59% and S p 33%) | C1 (S p 70% and S s 13%) | 0.0253, 0.0008, 0.0002 | 0.0108 | 0.0003 | 0.0001 | weak |
| 1.749 | V3 (S p 45% and Se p 43%) | C1 (S p 70% and S s 13%) | 0.0551, 0.0332, 0.0220 | 0.0253 | 0.0153 | 0.0101 | weak |
| 1.867 | V4 (Se p 52% and S p 39%) | C1 (S p 70% and S s 13%) | 0.1128, 0.0048, 0.0697 | 0.0553 | 0.0023 | 0.0342 | allowed |
| 1.889 | V5 (Se p 65% and S p 27%) | C1 (S p 70% and S s 13%) | 0.0248, 0.0190, 0.0142 | 0.0123 | 0.0094 | 0.0070 | weak |
| 1.954 | V1 (Se p 58% and S p 32%) | C2 (S p 35%, Se p 28% and Hf d 24%) | 0.0507, 0.0012, 0.0449 | 0.0260 | 0.0006 | 0.0230 | weak |
| 2.039 | V2 (Se p 59% and S p 33%) | C2 (S p 35%, Se p 28% and Hf d 24%) | 0.0046, 0.0017, 0.0002 | 0.0025 | 0.0009 | 0.0001 | weak |
| 2.047 | V1 (Se p 58% and S p 32%) | C3 (S p 59% and Hf d 18%) | 0.0837, 0.0459, 0.0019 | 0.0449 | 0.0246 | 0.0010 | weak |
| 2.126 | V1 (Se p 58% and S p 32%) | C4 (S p 40%, Se p 25% and Hf d 18%) | 0.1094, 0.0132, 0.0249 | 0.0610 | 0.0074 | 0.0139 | allowed |
| 2.131 | V2 (Se p 59% and S p 33%) | C3 (S p 59% and Hf d 18%) | 0.0040, 0.0002, 0.0002 | 0.0022 | 0.0001 | 0.0001 | weak |
| 2.132 | V6 (Se p 59% and S p 32%) | C1 (S p 70% and S s 13%) | 0.0437, 0.0004, 0.0021 | 0.0244 | 0.0002 | 0.0012 | weak |
| 2.159 | V3 (S p 45% and Se p 43%) | C2 (S p 35%, Se p 28% and Hf d 24%) | 0.0279, 0.0053, 0.0122 | 0.0158 | 0.0030 | 0.0069 | weak |

The lowest transition, at (0, 0.5, 0.5), goes from S p 50% and Se p 40% to S p 67% and S s 13%. It is weak, with f = 0.015 along z. The lowest allowed one at the points listed lies 0.343 eV higher, at Γ.

#### The spectrum

These are rows of VASP's imaginary part, every 0.1 eV and then every 0.5, on the 4×4×2 mesh, from just under the gap, before any shift.

```
  frequency dependent IMAGINARY DIELECTRIC FUNCTION (independent particle, no local field effects) density-density
     E(ev)      X         Y         Z        XY        YZ        ZX
    1.300000    0.000000    0.000000    0.000000    0.000000    0.000000    0.000000
    1.400000    0.000000    0.000000    0.000000    0.000000    0.000000    0.000000
    1.500000    0.000000    0.000000    0.000000    0.000000    0.000000    0.000000
    1.600000    0.197542    0.185101    0.217936    0.050384    0.050189    0.020972
    1.700000    0.474622    0.102496    0.515121    0.062689   -0.022148   -0.221045
    1.800000    0.552376    0.258710    0.357663    0.115634    0.082622    0.114803
    1.900000    0.975527    0.736272    0.739896    0.302201    0.018649    0.249256
    2.000000    0.993016    0.764372    0.809128    0.335653   -0.043480    0.311773
    2.100000    0.761815    1.121503    1.202004    0.246891    0.017101    0.325677
    2.200000    1.900013    2.412784    1.997634    1.202688   -0.482195    0.289768
    2.300000    2.633188    2.308520    2.004032    1.025143   -0.475746    0.326971
    2.400000    3.001829    2.518798    2.821457    1.222563    0.209475    1.187743
    2.500000    3.814901    4.118863    4.372995    0.932280   -0.546153    1.228960
    2.600000    3.594430    2.541005    2.990212    0.666935    0.112588    1.340986
    2.700000    4.393781    4.834208    4.764461    0.457839    0.279071    1.565325
    2.800000    4.133307    3.966725    3.382596    0.462027    0.122569    0.638869
    2.900000    3.442013    4.001093    3.599000    0.204754   -0.225055    0.690549
    3.000000    3.329913    4.817302    4.196911    0.481452   -0.016624    0.576630
    3.100000    3.585254    4.195282    3.731066    0.413306    0.202874    0.628814
    3.200000    4.106423    4.228546    3.978081   -0.103962    0.529304    0.801148
    3.300000    5.160237    5.535383    4.391861   -0.080320    0.368674    1.545569
    3.400000    5.156723    5.837498    4.606054   -0.104236   -0.112878    1.104374
    3.500000    4.648981    6.797773    5.560595    0.157780   -0.303710    1.012280
    3.600000    4.760874    6.217821    5.802871    0.251504   -0.436486    1.152112
    3.700000    5.605112    6.729759    6.298495   -0.175491   -0.725510    0.769428
    3.800000    5.582790    6.825716    5.591794   -0.127484   -0.764827    0.843090
    3.900000    5.488281    5.610590    4.899558    0.152569   -0.026283    0.611292
    4.000000    5.164527    6.320864    4.469256    0.101850    0.000843    0.815312
    4.100000    4.894006    6.946834    4.939998    0.559891   -0.265243    0.698414
    4.200000    4.526222    5.579998    4.465539    0.049405    0.270285    0.477275
    4.300000    5.966225    6.529187    5.362790    0.794773    0.451205    0.841938
    4.400000    5.159788    6.205904    5.245542    0.774834   -0.003886    0.872394
    4.500000    4.721890    5.625190    4.965216    0.512623   -0.209806    0.942508
    4.600000    4.104579    5.251249    4.288774    0.262042    0.154885    1.059352
    4.700000    4.178902    5.166545    4.625246    0.170129    0.323161    1.132052
    4.800000    4.759312    4.810025    5.111116   -0.017082    0.173726    0.992251
    4.900000    4.719365    5.189129    5.272989   -0.189000    0.257269    0.713461
    5.000000    4.339166    4.760879    5.022857   -0.058310    0.087441    0.428599
    5.100000    4.383108    4.694916    5.131153   -0.352479   -0.115496    0.538461
    5.200000    4.380336    4.632318    5.089401   -0.074350    0.109541    0.616849
    5.300000    4.390916    4.775677    4.686944   -0.375020   -0.014585    0.491834
    5.400000    4.660110    4.252285    4.530639    0.002252   -0.160750    0.841399
    5.500000    4.581197    4.583636    4.429843    0.214325   -0.421432    0.263978
    5.600000    4.661679    4.845991    4.918190    0.014347   -0.210784    0.638659
    5.700000    4.837550    4.964949    5.160195   -0.129616   -0.129145    0.666533
    5.800000    5.691705    6.081266    5.896987   -0.765873   -0.011010    0.774327
    5.900000    5.067482    6.007515    5.658369   -0.245361    0.006839    0.376235
    6.000000    5.368525    6.035860    6.320910   -0.696482   -0.027171    0.676155
    6.100000    5.918269    6.214450    5.575499   -0.253349    0.111424    0.669059
    6.200000    5.451494    6.374904    4.921493   -0.436103    0.346625    0.580525
    6.300000    5.649659    5.900500    5.145186   -0.589745    0.138329    0.586795
    6.400000    6.055746    6.618306    5.377475   -0.280647    0.266756    0.538074
    6.500000    5.782028    6.323936    5.278827   -0.212752    0.493689    0.326955
    6.600000    6.001641    6.038324    5.369216   -0.215090    0.318139    0.432500
    6.700000    5.557275    5.628821    4.855876    0.189272    0.274115    0.429055
    6.800000    6.358198    5.758326    5.720173    0.085336    0.314292    0.285485
    6.900000    6.224973    5.558129    6.069254    0.179025    0.262938    0.613612
    7.000000    6.275632    5.864562    5.947612    0.076586    0.532569    0.279702
    7.100000    6.123365    5.667453    5.954143   -0.031868    0.438293    0.356040
    7.200000    6.037657    4.997481    5.757194    0.187230    0.649457    0.550748
    7.300000    6.122271    5.560473    5.740727   -0.163558   -0.008927    0.565291
    7.400000    5.996556    5.662977    5.349703    0.078723    0.342826    0.260827
    7.500000    5.833150    5.788336    5.376080    0.368041    0.025136    0.560308
    7.600000    5.229794    5.491372    4.682182    0.471549   -0.201276    0.281245
    7.700000    5.204300    5.560938    4.495879    0.460302   -0.298445   -0.031356
    7.800000    5.266256    6.008499    5.194458    0.306332   -0.435471    0.046771
    7.900000    5.443247    6.185714    5.151682    0.419247   -0.567687    0.415275
    8.000000    4.923469    5.990485    5.263167    0.115279   -0.329330    0.112820
    8.100000    5.163623    6.003069    4.943323   -0.110473   -0.123801   -0.101071
    8.200000    4.644256    4.858971    4.708121   -0.059338   -0.133621    0.023778
    8.300000    5.063618    4.949938    5.044464    0.342206   -0.180944    0.205319
    8.400000    5.330002    5.195506    5.017716    0.005349   -0.226476    0.354966
    8.500000    5.323148    5.066858    5.146687    0.103881   -0.076052    0.297299
    8.600000    5.703497    4.936555    4.943019    0.158069    0.137467    0.100871
    8.700000    5.440973    4.633192    4.398449    0.160260    0.193079   -0.173811
    8.800000    4.773377    4.575176    4.357730    0.159086   -0.038329   -0.115321
    8.900000    4.832484    4.577283    3.997289    0.424812    0.003529   -0.172444
    9.000000    5.213175    4.533394    4.140653    0.356052   -0.095014   -0.039225
    9.100000    5.141124    4.543253    4.202667    0.390917   -0.073435   -0.413528
    9.200000    4.429310    4.322026    3.916585   -0.020801    0.214578   -0.286708
    9.300000    4.647796    4.118022    3.971043    0.171943    0.107811   -0.254796
    9.400000    4.797811    4.645281    4.564272   -0.015566    0.089587   -0.182934
    9.500000    4.955758    4.420855    4.301414   -0.019184   -0.058955   -0.167255
    9.600000    4.262708    4.151678    4.032655    0.172442   -0.088611   -0.300406
    9.700000    4.432398    4.195199    3.398632    0.023621   -0.062771   -0.236026
    9.800000    4.347819    4.100409    3.831412   -0.128665   -0.057499   -0.189133
    9.900000    3.850497    3.933523    3.876257   -0.054109   -0.205517   -0.297567
   10.000000    4.017207    3.869739    3.741024    0.193041   -0.203394   -0.116877
   10.100000    3.720094    3.530184    3.556414    0.085893   -0.137895   -0.130661
   10.200000    3.572828    3.762584    3.698203    0.202241   -0.048446   -0.223148
   10.300000    3.666340    3.539124    3.506606    0.008213    0.049219   -0.291604
   10.400000    3.449643    3.431557    3.405850    0.083373    0.045122   -0.287800
   10.500000    3.668942    2.949333    3.361413   -0.014608    0.006855   -0.187766
   10.600000    3.149217    3.100587    3.200673    0.068415   -0.001976   -0.330419
   10.700000    2.900335    2.836387    2.987807    0.099287    0.052384   -0.227763
   10.800000    3.185166    3.173688    3.092937    0.011846   -0.085012   -0.335849
   10.900000    3.141498    3.227256    3.116470   -0.171914    0.070092   -0.257898
   11.000000    2.784972    2.719905    2.771002   -0.053916    0.032545   -0.210986
   11.100000    2.638494    2.746691    2.746160   -0.050218   -0.035570   -0.216701
   11.200000    2.622732    2.731454    2.666086   -0.103287    0.017685   -0.352561
   11.300000    2.765011    2.747245    2.699799   -0.235386    0.018627   -0.185485
   11.400000    2.681184    2.532102    2.712563   -0.067057    0.122818   -0.137948
   11.500000    2.691311    2.600245    2.743865   -0.186957    0.093777   -0.272221
   12.000000    2.257188    2.329173    2.238253   -0.123895    0.000640   -0.202867
   12.500000    2.108871    2.040842    2.030322   -0.143887    0.061909   -0.251993
   13.000000    1.899938    1.723100    1.936649   -0.093474    0.034261   -0.183894
   13.500000    1.628715    1.499983    1.638845   -0.093251   -0.011806   -0.239173
   14.000000    1.413475    1.225191    1.467207   -0.001488    0.061681   -0.106461
   14.500000    1.045444    1.048287    1.245577   -0.009914   -0.022275   -0.141354
   15.000000    0.924268    0.882996    1.069760   -0.006230   -0.017099   -0.105151
   15.500000    0.782462    0.764861    0.889924    0.013343   -0.002242   -0.068252
   16.000000    0.724288    0.724482    0.774618   -0.002312   -0.009182   -0.065059
   16.500000    0.560723    0.559493    0.650906    0.016944   -0.012329   -0.064422
   17.000000    0.469181    0.460440    0.532565    0.004076    0.002756   -0.027104
   17.500000    0.430974    0.416539    0.496467    0.004815   -0.016362   -0.031425
   18.000000    0.409365    0.388508    0.423494   -0.000605    0.015444   -0.027176
   18.500000    0.371093    0.372449    0.376682    0.010954    0.015190   -0.012696
   19.000000    0.317781    0.310783    0.328044   -0.008965   -0.008345   -0.014076
   19.500000    0.277540    0.270800    0.300609   -0.012638   -0.011195   -0.008599
   20.000000    0.241990    0.237426    0.268415    0.001508   -0.004488   -0.002428
   20.500000    0.203954    0.209380    0.229655   -0.002438   -0.001827   -0.015018
   21.000000    0.186465    0.182810    0.191679    0.000399    0.002776   -0.007441
```

Every transition under 30 eV was moved up by the 0.730 eV that brings the gap to HSE06's, with its dipole kept, and ε₁ was found again. That takes the mean static permittivity from 6.46 to 5.76, with principal values from 5.19 to 6.19.

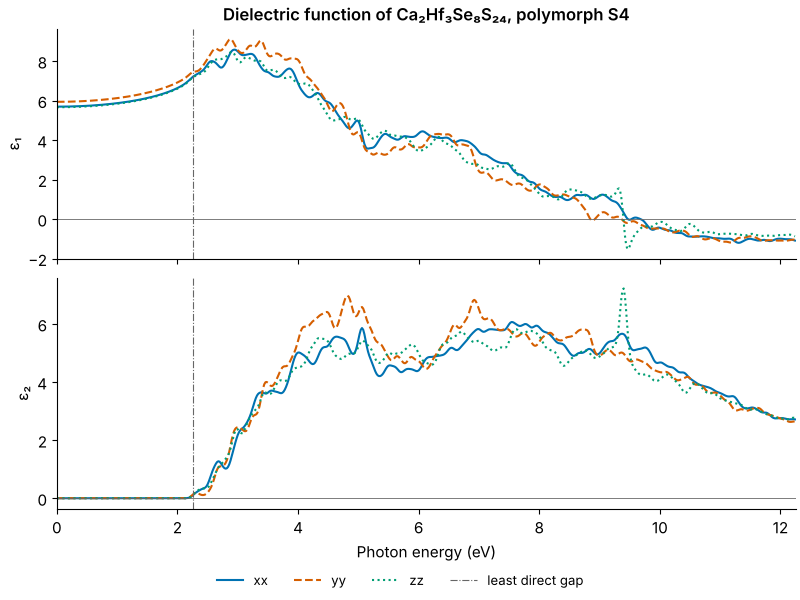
The real (top) and imaginary (bottom) diagonal parts of the dielectric tensor from independent transitions in r²SCAN+rVV10, moved up by 0.73 eV to HSE06's gap, smoothed by 0.05 eV.

The table gives the tensor that results, in the axes above, each value as a mean over 0.02 eV. The complex index is n + ik = √ε, the absorption coefficient is α = 4πk/λ, and the reflectance face on is |(√ε − 1)/(√ε + 1)|². In the table n, k and α are those of the mean of the tensor's diagonal, and R is the mean over its three principal polarisations.

| Energy (eV) | ε₁ xx | ε₁ yy | ε₁ zz | ε₁ xy | ε₁ xz | ε₁ yz | ε₂ xx | ε₂ yy | ε₂ zz | ε₂ xy | ε₂ xz | ε₂ yz | n | k | α (1/µm) | R (%) |
| --- | --- | --- | --- | --- | --- | --- | --- | --- | --- | --- | --- | --- | --- | --- | --- | --- |
| 0.0 | 5.69 | 5.93 | 5.66 | 0.16 | 0.47 | -0.02 | 0.00 | 0.00 | 0.00 | 0.00 | 0.00 | 0.00 | 2.400 | 0.000 | 0.00 | 16.9 |
| 0.5 | 5.73 | 5.98 | 5.70 | 0.16 | 0.48 | -0.02 | 0.00 | 0.00 | 0.00 | 0.00 | 0.00 | 0.00 | 2.409 | 0.000 | 0.00 | 17.1 |
| 1.0 | 5.86 | 6.12 | 5.84 | 0.18 | 0.50 | -0.02 | 0.00 | 0.00 | 0.00 | 0.00 | 0.00 | 0.00 | 2.437 | 0.000 | 0.00 | 17.4 |
| 1.3 | 6.00 | 6.27 | 5.97 | 0.19 | 0.53 | -0.03 | 0.00 | 0.00 | 0.00 | 0.00 | 0.00 | 0.00 | 2.466 | 0.000 | 0.00 | 17.8 |
| 1.4 | 6.06 | 6.33 | 6.03 | 0.20 | 0.54 | -0.03 | 0.00 | 0.00 | 0.00 | 0.00 | 0.00 | 0.00 | 2.478 | 0.000 | 0.00 | 18.0 |
| 1.5 | 6.13 | 6.40 | 6.10 | 0.21 | 0.55 | -0.03 | 0.00 | 0.00 | 0.00 | 0.00 | 0.00 | 0.00 | 2.491 | 0.000 | 0.00 | 18.2 |
| 1.6 | 6.20 | 6.47 | 6.17 | 0.22 | 0.56 | -0.03 | 0.00 | 0.00 | 0.00 | 0.00 | 0.00 | 0.00 | 2.506 | 0.000 | 0.00 | 18.4 |
| 1.7 | 6.28 | 6.56 | 6.25 | 0.23 | 0.58 | -0.03 | 0.00 | 0.00 | 0.00 | 0.00 | 0.00 | 0.00 | 2.523 | 0.000 | 0.00 | 18.6 |
| 1.8 | 6.38 | 6.66 | 6.35 | 0.24 | 0.60 | -0.03 | 0.00 | 0.00 | 0.00 | 0.00 | 0.00 | 0.00 | 2.543 | 0.000 | 0.00 | 18.9 |
| 1.9 | 6.49 | 6.78 | 6.46 | 0.26 | 0.62 | -0.03 | 0.00 | 0.00 | 0.00 | 0.00 | 0.00 | 0.00 | 2.565 | 0.000 | 0.00 | 19.2 |
| 2.0 | 6.63 | 6.91 | 6.60 | 0.28 | 0.65 | -0.04 | 0.00 | 0.00 | 0.00 | 0.00 | 0.00 | 0.00 | 2.591 | 0.000 | 0.00 | 19.6 |
| 2.1 | 6.79 | 7.08 | 6.76 | 0.30 | 0.68 | -0.04 | 0.00 | 0.00 | 0.00 | 0.00 | 0.00 | 0.00 | 2.622 | 0.000 | 0.00 | 20.0 |
| 2.2 | 7.02 | 7.30 | 6.99 | 0.34 | 0.71 | -0.03 | 0.00 | 0.00 | 0.00 | 0.00 | 0.00 | 0.00 | 2.666 | 0.000 | 0.00 | 20.6 |
| 2.3 | 7.28 | 7.43 | 7.23 | 0.39 | 0.76 | -0.09 | 0.28 | 0.35 | 0.31 | 0.07 | 0.00 | 0.11 | 2.706 | 0.058 | 1.34 | 21.1 |
| 2.4 | 7.52 | 7.65 | 7.43 | 0.43 | 0.77 | -0.09 | 0.35 | 0.09 | 0.41 | 0.05 | -0.12 | -0.02 | 2.745 | 0.052 | 1.27 | 21.7 |
| 2.5 | 7.94 | 8.14 | 7.70 | 0.54 | 1.09 | -0.05 | 0.31 | 0.17 | 0.25 | 0.07 | 0.09 | 0.06 | 2.815 | 0.043 | 1.09 | 22.5 |
| 2.6 | 7.84 | 8.61 | 7.95 | 0.57 | 1.07 | -0.21 | 1.07 | 0.39 | 0.71 | 0.21 | 0.26 | 0.05 | 2.854 | 0.127 | 3.34 | 23.1 |
| 2.7 | 7.50 | 8.23 | 7.92 | 0.36 | 0.95 | -0.26 | 1.60 | 1.30 | 1.37 | 0.47 | 0.55 | -0.08 | 2.819 | 0.252 | 6.90 | 22.9 |
| 2.8 | 7.82 | 8.72 | 8.09 | 0.39 | 0.97 | -0.27 | 1.12 | 1.42 | 1.64 | 0.23 | 0.53 | -0.12 | 2.876 | 0.242 | 6.88 | 23.6 |
| 2.9 | 8.69 | 9.40 | 8.55 | 1.06 | 0.94 | -0.36 | 1.48 | 2.51 | 1.75 | 0.68 | 0.31 | -0.36 | 2.997 | 0.319 | 9.39 | 25.3 |
| 3.0 | 8.65 | 8.43 | 7.54 | 0.49 | 0.79 | 0.31 | 2.33 | 2.49 | 2.48 | 0.88 | 0.82 | -0.62 | 2.896 | 0.420 | 12.78 | 24.6 |
| 3.1 | 8.42 | 8.28 | 8.26 | 0.20 | 1.41 | 0.65 | 2.08 | 2.06 | 1.70 | 0.91 | 0.51 | 0.01 | 2.904 | 0.335 | 10.53 | 24.2 |
| 3.2 | 8.65 | 9.32 | 8.43 | 0.05 | 0.97 | 0.16 | 2.56 | 2.34 | 2.26 | 0.61 | 0.84 | -0.08 | 2.993 | 0.398 | 12.92 | 25.6 |
| 3.3 | 8.49 | 8.70 | 8.23 | 0.00 | 1.07 | 0.38 | 3.93 | 3.01 | 3.29 | 0.45 | 1.17 | -0.17 | 2.967 | 0.574 | 19.20 | 26.0 |
| 3.4 | 7.91 | 9.67 | 8.58 | -0.19 | 0.50 | 0.16 | 3.77 | 3.76 | 3.69 | 0.54 | 1.32 | 0.44 | 3.017 | 0.620 | 21.35 | 27.0 |
| 3.5 | 7.85 | 8.32 | 7.47 | -0.08 | 0.39 | 0.12 | 3.72 | 4.19 | 3.59 | 0.72 | 0.48 | -0.14 | 2.885 | 0.664 | 23.57 | 25.7 |
| 3.6 | 7.19 | 8.50 | 7.53 | -0.18 | 0.55 | -0.03 | 3.61 | 3.90 | 3.64 | 0.42 | 0.69 | -0.13 | 2.857 | 0.650 | 23.72 | 25.2 |
| 3.7 | 7.10 | 8.57 | 7.29 | -0.47 | 0.43 | 0.14 | 3.65 | 4.27 | 4.11 | 0.43 | 0.91 | 0.25 | 2.854 | 0.703 | 26.35 | 25.6 |
| 3.8 | 7.54 | 7.92 | 7.02 | -0.55 | 0.62 | 0.11 | 4.11 | 4.61 | 4.23 | 0.51 | 0.81 | 0.18 | 2.841 | 0.760 | 29.27 | 25.8 |
| 3.9 | 7.49 | 7.97 | 7.06 | -0.62 | 0.62 | 0.22 | 5.00 | 5.47 | 4.95 | -0.14 | 1.04 | 0.43 | 2.881 | 0.892 | 35.25 | 27.2 |
| 4.0 | 6.54 | 8.00 | 6.66 | -0.18 | 0.68 | -0.23 | 4.89 | 5.27 | 4.40 | -0.07 | 1.31 | 0.30 | 2.797 | 0.868 | 35.18 | 26.1 |
| 4.1 | 6.64 | 7.35 | 6.98 | 0.15 | 0.20 | -0.52 | 4.93 | 5.89 | 4.45 | -0.39 | 1.24 | -0.03 | 2.796 | 0.911 | 37.84 | 26.6 |
| 4.2 | 6.19 | 7.34 | 6.82 | -0.04 | -0.18 | -0.57 | 4.73 | 5.80 | 5.35 | 0.27 | 1.28 | -0.04 | 2.774 | 0.954 | 40.60 | 26.8 |
| 4.3 | 6.66 | 6.91 | 6.75 | -0.21 | 0.10 | -0.44 | 4.79 | 6.06 | 5.60 | 0.38 | 0.88 | -0.20 | 2.783 | 0.985 | 42.92 | 27.2 |
| 4.4 | 6.14 | 6.16 | 5.88 | -0.54 | 0.25 | -0.26 | 5.29 | 6.14 | 5.21 | 0.09 | 0.59 | -0.73 | 2.672 | 1.038 | 46.29 | 26.5 |
| 4.5 | 6.07 | 6.03 | 5.42 | 0.00 | 0.01 | 0.09 | 5.15 | 6.76 | 5.54 | -0.29 | 0.86 | -0.77 | 2.653 | 1.096 | 49.98 | 27.0 |
| 4.6 | 5.46 | 5.43 | 4.96 | 0.30 | 0.04 | 0.60 | 5.60 | 5.54 | 4.67 | 0.01 | 0.74 | -0.30 | 2.525 | 1.044 | 48.65 | 25.3 |
| 4.7 | 5.12 | 6.13 | 4.97 | -0.01 | 0.11 | 0.35 | 5.69 | 6.37 | 4.72 | 0.59 | 0.93 | -0.16 | 2.568 | 1.089 | 51.90 | 26.1 |
| 4.8 | 4.50 | 5.22 | 5.13 | 0.41 | -0.10 | 0.15 | 5.66 | 7.13 | 4.97 | 0.30 | 0.75 | -0.14 | 2.516 | 1.176 | 57.22 | 26.7 |
| 4.9 | 4.51 | 3.74 | 4.84 | -0.28 | -0.06 | 0.78 | 4.87 | 6.38 | 4.85 | 0.45 | 0.60 | -0.03 | 2.375 | 1.130 | 56.10 | 25.2 |
| 5.0 | 5.28 | 4.57 | 5.05 | 0.50 | 0.34 | 0.32 | 5.08 | 5.94 | 4.87 | 0.24 | 0.64 | 0.26 | 2.472 | 1.072 | 54.30 | 25.1 |
| 5.1 | 3.05 | 3.04 | 4.17 | -0.51 | -0.10 | -0.20 | 5.64 | 6.14 | 5.18 | 0.89 | 1.00 | 0.14 | 2.239 | 1.262 | 65.24 | 26.0 |
| 5.2 | 3.72 | 3.34 | 4.10 | -0.50 | 0.00 | -0.11 | 5.00 | 6.17 | 5.33 | 0.59 | 1.07 | -0.09 | 2.276 | 1.209 | 63.70 | 25.4 |
| 5.3 | 3.75 | 3.37 | 3.92 | -0.70 | 0.10 | 0.17 | 4.06 | 5.15 | 4.45 | 0.40 | 0.79 | 0.21 | 2.183 | 1.043 | 56.01 | 22.3 |
| 5.4 | 4.17 | 3.14 | 4.27 | -0.48 | -0.13 | 0.25 | 4.09 | 5.08 | 4.56 | 0.13 | 1.12 | 0.15 | 2.219 | 1.031 | 56.45 | 22.6 |
| 5.5 | 4.22 | 3.36 | 4.39 | -0.69 | -0.43 | 0.05 | 4.66 | 4.86 | 5.36 | 0.13 | 1.23 | 0.10 | 2.276 | 1.090 | 60.76 | 23.9 |
| 5.6 | 4.21 | 3.98 | 4.44 | -0.51 | -0.66 | 0.08 | 4.62 | 4.96 | 4.91 | -0.13 | 0.95 | 0.33 | 2.304 | 1.048 | 59.46 | 23.5 |
| 5.7 | 4.10 | 3.49 | 4.18 | -0.35 | -0.44 | -0.07 | 4.14 | 4.80 | 4.80 | -0.19 | 0.41 | -0.03 | 2.230 | 1.027 | 59.31 | 22.5 |
| 5.8 | 4.13 | 3.87 | 3.95 | -0.45 | -0.21 | -0.12 | 4.59 | 4.46 | 5.07 | -0.33 | 0.53 | 0.07 | 2.252 | 1.044 | 61.39 | 22.8 |
| 5.9 | 4.15 | 3.45 | 3.64 | -0.12 | -0.20 | 0.06 | 4.55 | 4.84 | 5.44 | -0.27 | 0.73 | 0.03 | 2.230 | 1.109 | 66.29 | 23.5 |
| 6.0 | 4.38 | 3.72 | 3.27 | -0.08 | -0.18 | -0.13 | 4.29 | 4.91 | 5.00 | -0.33 | 0.62 | 0.08 | 2.219 | 1.067 | 64.90 | 23.0 |
| 6.1 | 4.32 | 3.68 | 3.50 | 0.01 | -0.26 | -0.09 | 4.84 | 4.43 | 4.68 | 0.08 | 0.96 | -0.11 | 2.220 | 1.047 | 64.71 | 22.6 |
| 6.2 | 4.03 | 4.21 | 3.62 | -0.25 | -0.54 | -0.06 | 4.78 | 4.48 | 4.54 | 0.13 | 0.59 | -0.40 | 2.238 | 1.028 | 64.59 | 22.6 |
| 6.3 | 4.01 | 4.13 | 4.24 | -0.36 | -0.17 | 0.13 | 4.84 | 4.70 | 4.51 | -0.07 | 0.53 | -0.09 | 2.277 | 1.028 | 65.65 | 22.8 |
| 6.4 | 4.00 | 4.01 | 3.76 | -0.53 | -0.29 | 0.25 | 4.80 | 5.23 | 5.31 | 0.03 | 0.64 | -0.22 | 2.277 | 1.123 | 72.85 | 24.2 |
| 6.5 | 4.26 | 4.38 | 3.91 | -0.55 | -0.27 | 0.36 | 5.01 | 5.48 | 5.22 | -0.50 | 0.63 | -0.25 | 2.333 | 1.123 | 73.97 | 24.6 |
| 6.6 | 3.87 | 3.79 | 3.56 | -0.12 | -0.58 | 0.36 | 5.10 | 6.55 | 5.72 | -0.28 | 0.47 | -0.18 | 2.306 | 1.256 | 84.02 | 26.3 |
| 6.7 | 3.94 | 3.79 | 3.30 | -0.53 | -0.20 | 0.22 | 5.29 | 5.84 | 6.06 | -0.46 | 0.57 | 0.13 | 2.290 | 1.251 | 84.97 | 26.1 |
| 6.8 | 4.06 | 3.57 | 2.94 | 0.03 | -0.36 | 0.34 | 5.24 | 6.05 | 5.53 | -0.54 | 0.68 | 0.17 | 2.252 | 1.245 | 85.78 | 25.8 |
| 6.9 | 3.74 | 3.28 | 2.64 | 0.05 | -0.41 | 0.34 | 5.89 | 7.58 | 5.40 | -0.59 | 0.60 | 0.25 | 2.267 | 1.387 | 97.00 | 27.9 |
| 7.0 | 3.40 | 2.27 | 2.76 | 0.19 | -0.48 | 0.07 | 6.15 | 6.69 | 5.79 | -0.53 | 0.70 | 0.26 | 2.194 | 1.415 | 100.39 | 28.1 |
| 7.1 | 3.30 | 2.45 | 2.57 | 0.40 | -0.59 | -0.01 | 5.62 | 5.91 | 5.25 | -0.35 | 0.49 | 0.41 | 2.124 | 1.317 | 94.80 | 26.3 |
| 7.2 | 3.05 | 2.26 | 2.53 | 0.31 | -0.49 | 0.30 | 5.77 | 6.30 | 4.99 | -0.05 | 0.28 | 0.15 | 2.106 | 1.350 | 98.49 | 26.6 |
| 7.3 | 2.94 | 2.03 | 2.79 | 0.40 | -0.41 | 0.07 | 5.76 | 5.74 | 5.09 | -0.29 | 0.47 | 0.27 | 2.085 | 1.327 | 98.15 | 26.2 |
| 7.4 | 2.81 | 2.08 | 2.51 | 0.44 | -0.38 | 0.04 | 5.95 | 5.89 | 5.35 | 0.09 | 0.28 | 0.46 | 2.087 | 1.373 | 103.01 | 26.9 |
| 7.5 | 2.99 | 1.75 | 2.99 | 0.33 | -0.26 | -0.13 | 6.09 | 5.74 | 5.19 | 0.16 | 0.20 | 0.29 | 2.099 | 1.352 | 102.78 | 26.7 |
| 7.6 | 2.44 | 1.79 | 2.56 | 0.41 | -0.37 | 0.10 | 5.90 | 5.44 | 5.83 | 0.08 | 0.73 | 0.19 | 2.052 | 1.395 | 107.49 | 27.2 |
| 7.7 | 2.47 | 1.92 | 2.27 | 0.00 | -0.74 | 0.11 | 5.81 | 5.68 | 5.50 | 0.34 | 0.51 | 0.36 | 2.038 | 1.389 | 108.44 | 27.1 |
| 7.8 | 1.98 | 1.43 | 2.03 | 0.11 | -0.46 | -0.09 | 6.05 | 5.51 | 5.68 | 0.06 | 0.39 | 0.54 | 1.979 | 1.451 | 114.75 | 27.9 |
| 7.9 | 2.03 | 1.39 | 1.62 | 0.17 | -0.20 | -0.30 | 5.78 | 5.21 | 5.58 | 0.18 | 0.19 | 0.58 | 1.931 | 1.430 | 114.54 | 27.4 |
| 8.0 | 1.43 | 1.84 | 1.22 | 0.17 | -0.41 | -0.54 | 5.74 | 5.35 | 5.56 | -0.24 | 0.32 | 0.23 | 1.903 | 1.458 | 118.23 | 28.0 |
| 8.1 | 1.51 | 1.49 | 1.16 | 0.30 | -0.72 | -0.41 | 5.49 | 5.39 | 4.86 | -0.06 | 0.41 | 0.25 | 1.846 | 1.422 | 116.73 | 27.3 |
| 8.2 | 1.33 | 1.39 | 1.22 | 0.30 | -0.50 | -0.52 | 5.39 | 5.87 | 4.83 | 0.40 | 0.37 | 0.09 | 1.849 | 1.451 | 120.57 | 27.7 |
| 8.3 | 1.19 | 1.31 | 0.90 | 0.27 | -0.83 | -0.47 | 5.31 | 5.53 | 5.07 | 0.30 | 0.47 | -0.15 | 1.811 | 1.464 | 123.19 | 28.1 |
| 8.4 | 1.09 | 1.42 | 1.36 | -0.02 | -0.78 | -0.55 | 5.44 | 5.35 | 4.42 | 0.29 | -0.03 | -0.15 | 1.805 | 1.404 | 119.49 | 26.9 |
| 8.5 | 1.07 | 1.20 | 1.65 | -0.05 | -0.44 | -0.44 | 4.85 | 5.30 | 4.63 | 0.24 | -0.03 | -0.37 | 1.789 | 1.377 | 118.59 | 26.1 |
| 8.6 | 1.49 | 1.27 | 1.59 | -0.06 | -0.29 | -0.17 | 4.70 | 5.57 | 4.88 | 0.20 | 0.19 | -0.65 | 1.830 | 1.379 | 120.24 | 26.1 |
| 8.7 | 1.21 | 0.83 | 1.52 | -0.19 | -0.64 | 0.01 | 4.95 | 5.92 | 5.06 | -0.02 | 0.20 | -0.32 | 1.821 | 1.459 | 128.62 | 27.9 |
| 8.8 | 1.26 | 0.55 | 1.10 | -0.12 | -0.52 | 0.02 | 5.21 | 5.97 | 5.07 | -0.21 | -0.07 | -0.04 | 1.799 | 1.505 | 134.25 | 28.8 |
| 8.9 | 0.87 | -0.16 | 0.95 | 0.00 | -0.48 | 0.18 | 5.08 | 4.84 | 4.78 | -0.07 | 0.03 | -0.14 | 1.656 | 1.480 | 133.46 | 28.6 |
| 9.0 | 1.19 | 0.21 | 1.20 | 0.15 | -0.40 | 0.04 | 4.85 | 4.75 | 4.84 | 0.30 | 0.14 | -0.06 | 1.697 | 1.418 | 129.39 | 27.1 |
| 9.1 | 1.24 | 0.44 | 1.33 | -0.16 | -0.24 | 0.09 | 5.36 | 5.22 | 5.23 | 0.14 | 0.23 | -0.13 | 1.785 | 1.476 | 136.14 | 28.2 |
| 9.2 | 0.79 | 0.03 | 0.98 | 0.11 | -0.52 | 0.14 | 5.51 | 5.23 | 5.28 | 0.10 | 0.38 | 0.00 | 1.729 | 1.546 | 144.13 | 29.9 |
| 9.3 | 0.99 | 0.32 | 1.26 | 0.08 | -0.54 | 0.14 | 5.80 | 5.13 | 5.33 | 0.25 | 0.28 | 0.00 | 1.781 | 1.521 | 143.36 | 29.3 |
| 9.4 | 0.37 | -0.15 | -0.42 | -0.06 | -0.76 | -0.07 | 5.81 | 5.26 | 11.08 | 0.10 | 1.70 | -0.43 | 1.913 | 1.930 | 183.89 | 35.9 |
| 9.5 | -0.23 | -0.12 | -1.10 | -0.02 | -0.93 | -0.09 | 5.12 | 4.73 | 4.80 | -0.01 | -0.05 | -0.04 | 1.488 | 1.642 | 158.07 | 33.5 |
| 9.6 | -0.06 | -0.20 | -0.89 | 0.13 | -0.80 | 0.03 | 5.10 | 4.91 | 4.44 | 0.28 | -0.05 | -0.07 | 1.492 | 1.615 | 157.18 | 32.8 |
| 9.7 | 0.00 | -0.37 | -0.50 | -0.12 | -0.68 | 0.00 | 4.91 | 4.54 | 4.11 | 0.41 | -0.16 | 0.03 | 1.456 | 1.553 | 152.64 | 31.3 |
| 9.8 | -0.46 | -0.62 | -0.52 | -0.32 | -0.79 | 0.13 | 5.04 | 4.49 | 4.21 | 0.38 | -0.18 | -0.11 | 1.428 | 1.603 | 159.26 | 32.8 |
| 9.9 | -0.65 | -0.48 | -0.37 | -0.28 | -0.51 | 0.17 | 4.68 | 4.47 | 3.98 | -0.03 | -0.24 | 0.22 | 1.398 | 1.566 | 157.16 | 32.1 |
| 10.0 | -0.39 | -0.57 | -0.20 | -0.21 | -0.46 | -0.16 | 4.87 | 4.35 | 4.13 | 0.26 | -0.26 | 0.17 | 1.428 | 1.558 | 157.88 | 31.4 |
| 10.1 | -0.52 | -0.42 | -0.16 | -0.25 | -0.39 | -0.18 | 4.53 | 4.40 | 4.31 | 0.05 | -0.14 | 0.07 | 1.426 | 1.549 | 158.58 | 31.3 |
| 10.2 | -0.37 | -0.52 | -0.32 | -0.20 | -0.51 | -0.24 | 4.55 | 4.26 | 4.24 | 0.10 | -0.07 | -0.02 | 1.408 | 1.545 | 159.71 | 31.4 |
| 10.3 | -0.63 | -0.41 | -0.42 | -0.11 | -0.66 | -0.12 | 4.42 | 4.06 | 4.07 | 0.08 | -0.23 | -0.20 | 1.364 | 1.532 | 159.93 | 31.6 |
| 10.4 | -0.72 | -0.58 | -0.63 | -0.25 | -0.36 | -0.03 | 4.50 | 4.06 | 3.52 | 0.07 | -0.30 | -0.06 | 1.311 | 1.537 | 161.98 | 32.1 |
| 10.5 | -0.86 | -0.96 | -0.20 | -0.18 | -0.34 | 0.00 | 3.97 | 4.18 | 3.82 | -0.10 | -0.23 | -0.10 | 1.299 | 1.536 | 163.43 | 32.2 |
| 10.6 | -0.92 | -0.75 | -0.49 | -0.08 | -0.41 | -0.10 | 3.95 | 3.82 | 4.14 | -0.01 | -0.31 | -0.10 | 1.287 | 1.542 | 165.65 | 32.7 |
| 10.7 | -0.91 | -1.04 | -0.68 | 0.09 | -0.20 | 0.06 | 3.79 | 3.90 | 3.78 | 0.02 | -0.18 | -0.15 | 1.234 | 1.549 | 168.02 | 33.3 |
| 10.8 | -0.84 | -0.96 | -0.64 | -0.12 | -0.36 | 0.07 | 3.91 | 3.64 | 3.56 | 0.01 | -0.21 | -0.09 | 1.221 | 1.518 | 166.11 | 32.7 |
| 10.9 | -1.11 | -0.99 | -0.74 | -0.07 | -0.44 | 0.18 | 3.70 | 3.62 | 3.75 | 0.16 | -0.20 | -0.10 | 1.196 | 1.542 | 170.39 | 33.8 |
| 11.0 | -0.92 | -1.05 | -0.62 | -0.26 | -0.41 | 0.12 | 3.72 | 3.64 | 3.48 | 0.16 | -0.28 | 0.08 | 1.194 | 1.513 | 168.64 | 33.0 |
| 11.1 | -1.03 | -1.08 | -0.76 | -0.20 | -0.31 | 0.07 | 3.57 | 3.29 | 3.29 | 0.10 | -0.29 | 0.11 | 1.132 | 1.496 | 168.27 | 33.5 |
| 11.2 | -0.89 | -1.23 | -0.70 | -0.13 | -0.28 | 0.04 | 3.69 | 3.17 | 3.39 | -0.06 | -0.26 | -0.03 | 1.141 | 1.496 | 169.86 | 33.4 |
| 11.3 | -1.32 | -0.89 | -0.81 | -0.17 | -0.28 | 0.02 | 3.36 | 3.09 | 3.31 | 0.06 | -0.32 | 0.05 | 1.095 | 1.486 | 170.15 | 33.8 |
| 11.4 | -1.10 | -1.02 | -0.87 | -0.17 | -0.20 | 0.12 | 3.16 | 3.05 | 3.26 | 0.01 | -0.28 | 0.03 | 1.075 | 1.468 | 169.60 | 33.6 |
| 11.5 | -0.99 | -0.86 | -0.74 | -0.20 | -0.29 | -0.07 | 3.12 | 3.02 | 2.98 | 0.01 | -0.25 | -0.01 | 1.071 | 1.418 | 165.26 | 32.2 |
| 11.6 | -1.08 | -0.94 | -0.87 | -0.27 | -0.12 | 0.04 | 3.00 | 2.98 | 3.01 | -0.14 | -0.36 | 0.06 | 1.045 | 1.434 | 168.58 | 33.3 |
| 11.7 | -1.06 | -1.23 | -0.88 | -0.11 | -0.13 | 0.03 | 2.92 | 3.05 | 3.07 | -0.15 | -0.29 | 0.01 | 1.035 | 1.458 | 172.90 | 34.2 |
| 11.8 | -1.25 | -1.12 | -0.87 | -0.17 | -0.14 | -0.07 | 3.00 | 2.96 | 2.92 | -0.04 | -0.22 | 0.08 | 1.017 | 1.455 | 173.97 | 34.3 |
| 11.9 | -1.07 | -1.10 | -0.90 | -0.22 | -0.22 | 0.10 | 2.72 | 2.84 | 2.78 | -0.12 | -0.30 | 0.03 | 0.984 | 1.411 | 170.23 | 34.0 |
| 12.0 | -1.01 | -1.09 | -0.82 | -0.25 | -0.04 | 0.03 | 2.71 | 2.67 | 2.72 | -0.11 | -0.23 | -0.01 | 0.974 | 1.387 | 168.69 | 33.3 |
| 12.1 | -1.05 | -1.15 | -0.85 | -0.06 | -0.10 | 0.02 | 2.71 | 2.67 | 2.66 | -0.13 | -0.12 | 0.10 | 0.962 | 1.393 | 170.88 | 33.6 |
| 12.2 | -1.02 | -1.04 | -0.81 | -0.17 | -0.23 | -0.03 | 2.84 | 2.66 | 2.89 | -0.14 | -0.25 | 0.06 | 1.000 | 1.398 | 172.83 | 33.2 |
| 12.5 | -1.04 | -1.20 | -0.91 | -0.06 | -0.20 | -0.06 | 2.36 | 2.37 | 2.47 | -0.13 | -0.18 | -0.03 | 0.886 | 1.354 | 171.56 | 34.5 |
| 13.0 | -0.97 | -1.05 | -0.95 | -0.05 | -0.01 | 0.00 | 2.08 | 2.11 | 2.10 | -0.20 | -0.20 | 0.05 | 0.816 | 1.286 | 169.40 | 34.3 |
| 13.5 | -0.95 | -1.00 | -0.83 | 0.03 | -0.06 | 0.03 | 1.88 | 1.87 | 1.85 | -0.17 | -0.17 | 0.05 | 0.761 | 1.227 | 167.87 | 34.1 |
| 14.0 | -0.98 | -1.06 | -0.80 | 0.05 | -0.01 | -0.08 | 1.76 | 1.71 | 1.72 | -0.08 | -0.19 | 0.02 | 0.716 | 1.207 | 171.33 | 35.0 |
| 14.5 | -1.01 | -1.04 | -0.94 | 0.08 | 0.03 | -0.03 | 1.54 | 1.46 | 1.58 | -0.06 | -0.19 | -0.05 | 0.643 | 1.187 | 174.44 | 37.6 |
| 15.0 | -0.99 | -0.91 | -0.79 | 0.08 | 0.06 | -0.04 | 1.23 | 1.17 | 1.35 | -0.03 | -0.13 | -0.03 | 0.566 | 1.102 | 167.55 | 38.3 |
| 15.5 | -0.85 | -0.78 | -0.73 | 0.02 | 0.07 | -0.03 | 1.03 | 0.96 | 1.18 | 0.00 | -0.09 | -0.01 | 0.517 | 1.025 | 161.08 | 38.4 |
| 16.0 | -0.72 | -0.74 | -0.77 | 0.00 | 0.07 | -0.01 | 0.91 | 0.78 | 0.98 | 0.00 | -0.11 | -0.04 | 0.455 | 0.975 | 158.12 | 40.9 |
| 16.5 | -0.61 | -0.56 | -0.60 | 0.03 | 0.07 | 0.02 | 0.69 | 0.70 | 0.83 | 0.02 | -0.08 | -0.02 | 0.422 | 0.877 | 146.75 | 39.7 |
| 17.0 | -0.49 | -0.46 | -0.50 | 0.00 | 0.04 | 0.01 | 0.61 | 0.58 | 0.74 | -0.01 | -0.02 | 0.01 | 0.401 | 0.804 | 138.47 | 38.6 |
| 17.5 | -0.40 | -0.35 | -0.43 | -0.01 | 0.04 | 0.00 | 0.54 | 0.51 | 0.61 | 0.01 | -0.04 | -0.01 | 0.377 | 0.732 | 129.85 | 38.0 |
| 18.0 | -0.28 | -0.28 | -0.35 | -0.01 | 0.06 | 0.00 | 0.47 | 0.46 | 0.54 | 0.00 | -0.05 | -0.01 | 0.371 | 0.662 | 120.82 | 36.0 |
| 18.5 | -0.21 | -0.20 | -0.26 | -0.02 | 0.03 | 0.00 | 0.42 | 0.41 | 0.45 | -0.01 | -0.03 | -0.02 | 0.360 | 0.593 | 111.17 | 34.6 |
| 19.0 | -0.16 | -0.14 | -0.18 | 0.00 | 0.04 | 0.00 | 0.39 | 0.37 | 0.39 | -0.01 | -0.03 | -0.01 | 0.357 | 0.535 | 102.94 | 32.8 |
| 19.5 | -0.08 | -0.08 | -0.11 | 0.00 | 0.03 | 0.01 | 0.33 | 0.33 | 0.34 | -0.01 | -0.01 | -0.01 | 0.358 | 0.469 | 92.64 | 30.5 |
| 20.0 | -0.02 | -0.01 | -0.03 | 0.00 | 0.03 | 0.00 | 0.29 | 0.28 | 0.30 | -0.01 | -0.02 | 0.00 | 0.365 | 0.395 | 80.02 | 27.6 |
| 20.5 | 0.03 | 0.04 | 0.03 | 0.02 | 0.02 | 0.00 | 0.26 | 0.25 | 0.27 | -0.01 | -0.01 | 0.00 | 0.381 | 0.339 | 70.52 | 24.6 |
| 21.0 | 0.08 | 0.08 | 0.06 | 0.00 | 0.02 | 0.00 | 0.22 | 0.22 | 0.24 | 0.00 | -0.01 | 0.00 | 0.399 | 0.286 | 60.92 | 21.8 |
| 21.5 | 0.14 | 0.13 | 0.11 | 0.00 | 0.01 | 0.01 | 0.20 | 0.20 | 0.21 | 0.00 | -0.01 | 0.00 | 0.427 | 0.236 | 51.33 | 18.3 |

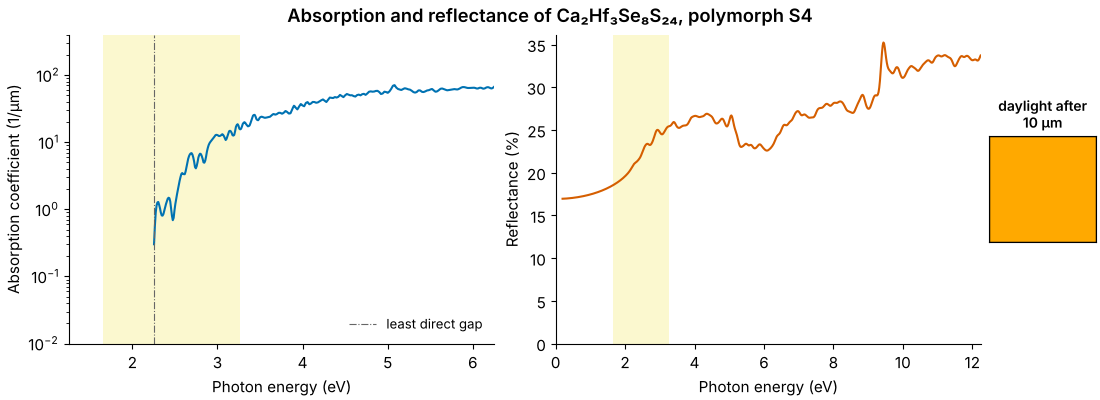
The absorption coefficient of the mean permittivity (left), and the reflectance face on as a mean over polarisations, smoothed by 0.05 eV (middle), moved up by 0.73 eV to HSE06's gap. Yellow marks the visible range. The square is the colour of daylight after 10 µm of the crystal, with no loss to reflection.

Daylight that has passed 10 µm of the crystal has the CIELAB coordinates L* 81, a* 37, b* 137, which is orange. With no shift it has L* 0, a* 0, b* 0, which is black. Daylight and the eye are the CIE's standards, D65 and the observer of 1931.

These are the most prominent peaks of the mean ε₂ between bands below 12 eV, after smoothing by 0.1 eV. The shares are those of the transitions within 0.25 eV of each, by the shells on which they start and end.

| Energy (eV) | ε₂ | Largest shares |
| --- | --- | --- |
| 5.04 | 5.68 | S p → S p 18%, S p → Se p 15% and S p → Hf d 12% |
| 6.94 | 5.89 | S p → Hf d 14%, S p → S p 14% and S p → Se p 9% |
| 9.36 | 5.53 | S p → S p 13%, S p → Hf d 10% and S p → Ca d 9% |

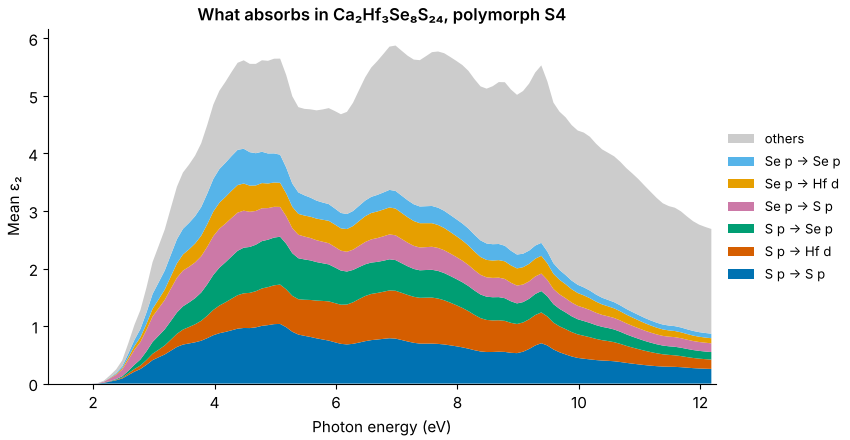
The mean ε₂, moved up by 0.73 eV to HSE06's gap, smoothed by 0.1 eV and split by the shells on which its transitions start and end. The shares are those at the coarser mesh's points, by the states' weights in the atoms' spheres.

#### Energy loss and films

A fast electron loses energy in proportion to −Im(1/ε), which peaks at a plasmon, where ε₁ passes through zero. A peak at which ε₁ stays far from zero comes from transitions between bands, and the main plasmon can lie above the range shown. Local fields, which are left out, move such peaks, and transitions above 30 eV count here only by their static part. The curve is highest near the end of its range, and isn't reliable there, since local fields can damp such a rise strongly and the calculated bands are running out.

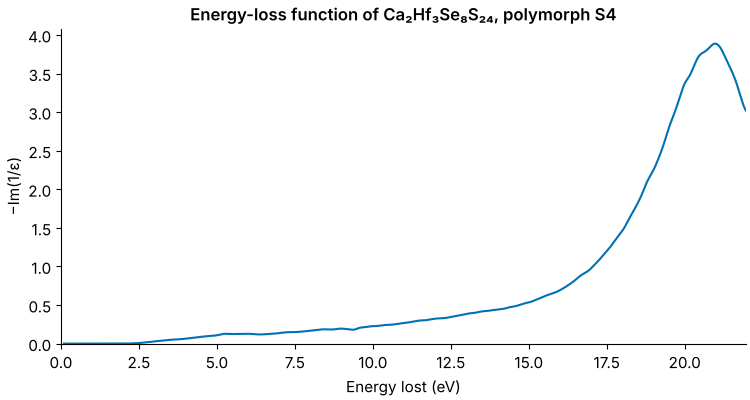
The loss function of the mean permittivity, as fast electrons would see it at small angles, moved up by 0.73 eV to HSE06's gap, smoothed by 0.1 eV.

| Peak (eV) | −Im(1/ε) | ε₁ there | ε₂ there |
| --- | --- | --- | --- |
| 20.98 | 3.89 | 0.07 | 0.23 |

A free-standing film of thickness d passes the share |(1 − r²) e^(iδ) / (1 − r² e^(2iδ))|² of the light, with r = (√ε − 1)/(√ε + 1) and δ = 2π √ε d/λ. The table gives it in %, for the mean permittivity.

| Wavelength (nm) | 50 nm | 200 nm | 1000 nm |
| --- | --- | --- | --- |
| 193 | 2.0 | 0.0 | 0.0 |
| 248 | 4.5 | 0.0 | 0.0 |
| 355 | 20.8 | 0.6 | 0.0 |
| 405 | 29.6 | 4.3 | 0.0 |
| 486 | 37.7 | 29.7 | 4.8 |
| 589 | 45.0 | 66.6 | 91.3 |
| 656 | 48.9 | 46.8 | 73.3 |
| 1064 | 68.6 | 94.2 | 51.9 |
| 1550 | 81.6 | 53.7 | 86.8 |
| 2500 | 91.9 | 53.5 | 95.1 |

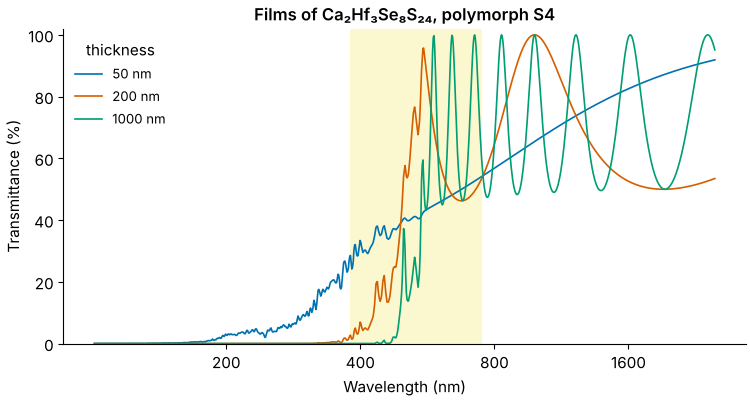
The transmittance of free-standing films of fine grains, with their interference fringes, moved up by 0.73 eV to HSE06's gap. Yellow marks the visible range.

#### Refractive index

Under the gap the principal indices are the roots of the tensor's eigenvalues, and the birefringence is the greatest less the least. The lattice's part, which lowers the index in the infrared, is left out.

| Wavelength (nm) | Least | Middle | Greatest | Mean | Birefringence |
| --- | --- | --- | --- | --- | --- |
| 589 | 2.460 | 2.656 | 2.748 | 2.622 | 0.288 |
| 656 | 2.409 | 2.596 | 2.675 | 2.560 | 0.266 |
| 1064 | 2.319 | 2.484 | 2.546 | 2.450 | 0.227 |
| 1550 | 2.296 | 2.455 | 2.514 | 2.422 | 0.218 |
| 2500 | 2.284 | 2.440 | 2.497 | 2.407 | 0.213 |
| 5000 | 2.279 | 2.434 | 2.490 | 2.401 | 0.211 |

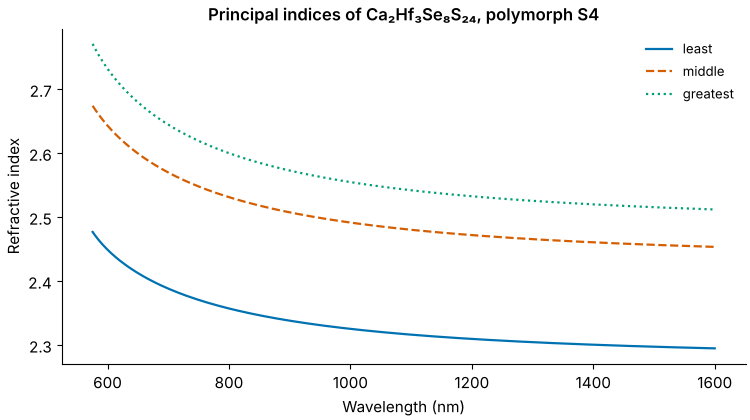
The three principal refractive indices where the crystal doesn't absorb by direct transitions, moved up by 0.73 eV to HSE06's gap. The lattice's part is left out.

Up to 1.69 eV the mean permittivity fits Sellmeier's form n² = 3.4313 + 2.3304 λ²/(λ² − 0.10947), with λ in µm, and misses by 2.9e-04 as a root mean square. From it come the group index, n − λ dn/dλ, and the dispersion of the group velocity, λ³/(2πc²) d²n/dλ². The lattice's part, which turns the dispersion negative in the infrared, is left out.

| Wavelength (nm) | Index | Group index | Dispersion (fs²/mm) |
| --- | --- | --- | --- |
| 1064 | 2.452 | 2.564 | 718 |
| 1550 | 2.423 | 2.472 | 419 |
| 2500 | 2.409 | 2.427 | 238 |

#### Excitons

The gap is indirect, so this is the exciton between the two band edges, and not the one that light makes directly. The band structure's run gave the edges' curvatures along x, y and z, as inverse masses in units of the free electron's: 0.252, 0.320, 0.079 for holes and 0.619, 0.556, 0.157 for electrons. Their means are 0.217 and 0.444, so the reduced mass is μ = 1/(0.217 + 0.444) = 1.513. With the electronic permittivity ε = 5.76, the hydrogen model binds an exciton by 13.606 eV × μ/ε² = 620 meV, at a radius of 0.529 Å × ε/μ = 2.0 Å. That radius is under 8 Å, the least at which the model is trusted here, so the number only says that the exciton is tightly bound.

#### As a solar absorber

A film of thickness d with a mirror behind it absorbs the share 1 − exp(−2αd) of each energy in the standard spectrum AM1.5G (ASTM G173, 1000 W/m²), which gives its short-circuit current J. Its dark current is taken as the emission of a perfect absorber with its gap of 2.1843 eV, without spin–orbit coupling, at 300 K: J₀ = 2πq (kT)³ (x² + 2x + 2) exp(−x)/(h³c²) = 4.04e-31 mA/cm², with q the electron's charge and x the gap over kT. So a weak edge lowers the current, and isn't allowed to raise the open-circuit voltage, V = kT ln(J/J₀ + 1)/q. The efficiency is the greatest power on the diode's curve, J × V × the fill factor, over the sunlight's. All the sunlight above the gap would give 10.9 mA/cm² and 18.9%, which is Shockley and Queisser's limit. Defects, reflection and transport are left out.

| Thickness (nm) | J (mA/cm²) | Share of the light above the gap (%) | V (V) | Fill factor | Efficiency (%) |
| --- | --- | --- | --- | --- | --- |
| 50 | 3.58 | 33 | 1.842 | 0.927 | 6.1 |
| 100 | 5.09 | 47 | 1.851 | 0.927 | 8.7 |
| 200 | 6.56 | 60 | 1.858 | 0.927 | 11.3 |
| 500 | 8.24 | 76 | 1.864 | 0.928 | 14.2 |
| 1000 | 9.15 | 84 | 1.866 | 0.928 | 15.8 |
| 2000 | 9.59 | 88 | 1.868 | 0.928 | 16.6 |
| 5000 | 9.69 | 89 | 1.868 | 0.928 | 16.8 |

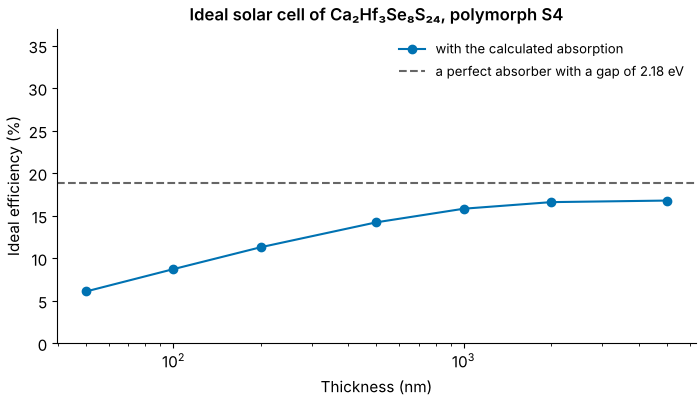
An ideal solar cell's efficiency against the film's thickness, with two passes of the light and a perfect absorber's dark current.

#### Error bars

Each value was found again from the coarser mesh's spectrum, and with the gap raised by its own error bar. Its error bar is the root of the sum of the two changes' squares. That covers the sampling of the Brillouin zone alone. The last column has each value with r²SCAN+rVV10's own gap, and so shows how much it hangs on the functional. Neither covers excitons, local fields or the lattice's motion.

|  | Finer mesh | Coarser mesh | Gap raised by its error bar | ± | With no shift |
| --- | --- | --- | --- | --- | --- |
| Mean electronic permittivity after the shift | 5.761 | 5.860 | 5.748 | 0.099 | 6.465 |
| Least principal permittivity | 5.185 | 5.289 | 5.174 | 0.104 | 5.759 |
| Greatest principal permittivity | 6.187 | 6.292 | 6.172 | 0.106 | 6.993 |
| Mean index at 589 nm | 2.6215 | 2.6431 | 2.6146 | 0.0226 | – |
| Birefringence at 589 nm without local fields | 0.2877 | 0.2881 | 0.2855 | 0.0022 | – |
| Energy at which absorption first reaches 1 per µm (eV) | 2.277 | 2.282 | 2.293 | 0.017 | 1.687 |
| Absorption 0.5 eV above the least direct gap (1/µm) | 4.37 | 3.59 | 4.41 | 0.78 | 2.85 |
| Absorption 1 eV above the least direct gap (1/µm) | 16.31 | 18.65 | 16.41 | 2.34 | 12.14 |
| Ideal solar efficiency of a 500 nm film (%) | 14.23 | 13.88 | 13.97 | 0.44 | 24.88 |
| Ideal solar efficiency of a 2 µm film (%) | 16.61 | 16.26 | 16.30 | 0.46 | 29.21 |
| Solar limit of a perfect absorber with the same gap (%) | 18.91 | 18.91 | 18.57 | 0.34 | 32.69 |
| Reflectance at 589 nm (%) | 20.03 | 20.32 | 19.93 | 0.31 | 24.21 |

The error bar of HSE06's gaps is the 0.0161 eV between its two meshes, and covers the mesh alone.

#### Limits

The least gap is 0.07 eV under the least direct one, and absorption between the two, which needs a phonon, is left out.

The shift rests on HSE06. Another hybrid can give another gap, which the error bars don't cover.

The exciton's radius is too small for the hydrogen model, so its binding is only a rough size.

Local fields differ between the axes, so they can change the birefringence by far more than its error bar here. A self-consistent response to a field includes them, and this spectrum doesn't.



Further known sources of error: the limited number of empty bands.

## Carrier masses of Ca2Hf3Se8S24 (S4)

The bands are VASP's, in r²SCAN, with a Hubbard U where the polymorph has one.

The values are those of state S4, which stands for the polymorph.

### The bands

The cell, in Å, is the one relaxed in r²SCAN+rVV10, with 37 atoms. Tensors below are in its Cartesian frame, directions in square brackets are the nearest short multiples of its vectors, within 8°, and k-points are fractions of its reciprocal vectors.

```
    8.2037     0.0085    -0.0040
    2.3589     8.3595    -0.0102
    1.7510     3.7976    14.3242
```

The density was found in r²SCAN without spin–orbit coupling, in VASP, with plane waves to 500 eV on a 4×3×2 mesh. rVV10, which serves the forces, is left out. The last run stopped on the change in energy, with the density's residual still at 0.029.

VASP printed these iterations, with the energy, its change and the residuals:

```
       N       E                     dE             d eps       ncg     rms          rms(c)
DAV:   1    -0.496965767731E+03   -0.49697E+03   -0.96275E+00  5136   0.936E+00    0.524E+01
DAV:   2    -0.496924757291E+03    0.41010E-01   -0.69740E-01  7440   0.405E+00    0.448E+01
DAV:   3    -0.497298437194E+03   -0.37368E+00   -0.27910E+00  6680   0.438E+00    0.651E+01
DAV:   4    -0.496877766545E+03    0.42067E+00   -0.17384E+00  6744   0.375E+00    0.324E+00
DAV:   5    -0.496899332112E+03   -0.21566E-01   -0.21006E-01  6456   0.116E+00    0.444E+00
DAV:   6    -0.496898620418E+03    0.71169E-03   -0.80695E-03  6800   0.343E-01    0.194E+00
DAV:   7    -0.496898239321E+03    0.38110E-03   -0.25695E-03  6216   0.130E-01    0.357E-01
DAV:   8    -0.496898262682E+03   -0.23361E-04   -0.36215E-04  5344   0.666E-02    0.294E-01
DAV:   9    -0.496898269094E+03   -0.64115E-05   -0.22053E-05  3136   0.265E-02
   1 F= -.49689827E+03 E0= -.49689827E+03  d E =-.228003E-11
```

Transport needs the bands' slopes within a few kT of each edge, which a uniform mesh smooths over where a valley is narrow. So the levels were found on a 6×6×4 mesh, and its spacing was then halved, up to three times, wherever a band bends sharply near an edge. That gave 102 distinct k-points, 76 of them on the uniform mesh. 13 valence and 11 conduction bands come within 1.2 eV of the edges, and BoltzTraP2 fitted each by a Fourier series that reaches 106 Å in real space. The density, the levels and the fit took 3311 s on 16 CPUs (AMD EPYC).

These are the levels in eV that VASP returned at those k-points, beginning with the nearest to either edge. V1 is the highest valence level and C1 the lowest conduction level.

| k | V3 | V2 | V1 | C1 | C2 | C3 |
| --- | --- | --- | --- | --- | --- | --- |
| (0, 0, 0.5) | 2.4855 | 2.6036 | 2.6854 | 4.2238 | 4.6622 | 4.7005 |
| (0, 0.5, 0.5) | 2.3855 | 2.6068 | 2.7600 | 4.2922 | 4.5716 | 4.6694 |
| (0.167, −0.333, −0.25) | 2.4036 | 2.6128 | 2.7592 | 4.2809 | 4.6616 | 4.6925 |
| (0, 0, 0.25) | 2.4833 | 2.6014 | 2.6856 | 4.2297 | 4.6554 | 4.7167 |
| (0.333, −0.333, −0.25) | 2.4194 | 2.5928 | 2.7556 | 4.3129 | 4.6043 | 4.6833 |
| (0.167, −0.333, 0.5) | 2.4032 | 2.6154 | 2.7527 | 4.2917 | 4.6453 | 4.6938 |
| (0.167, 0.5, 0.5) | 2.3757 | 2.6090 | 2.7524 | 4.3067 | 4.5405 | 4.6527 |
| (0, 0.5, 0.25) | 2.4334 | 2.6175 | 2.7516 | 4.2874 | 4.5655 | 4.6739 |
| (0, 0, 0) | 2.4796 | 2.5997 | 2.6851 | 4.2354 | 4.6480 | 4.7393 |
| (0.167, −0.333, 0) | 2.4383 | 2.6273 | 2.7512 | 4.2786 | 4.6327 | 4.7056 |
| (0.333, −0.333, 0.5) | 2.4009 | 2.6061 | 2.7507 | 4.3167 | 4.6079 | 4.6660 |
| (0.167, 0.5, −0.25) | 2.4258 | 2.6107 | 2.7484 | 4.3001 | 4.5295 | 4.6689 |
| (0.333, 0.5, 0.5) | 2.4274 | 2.5924 | 2.7477 | 4.3278 | 4.4172 | 4.6465 |
| (0.417, 0.5, 0.5) | 2.4567 | 2.5794 | 2.7469 | 4.3128 | 4.3761 | 4.6517 |
| (0.5, 0.5, 0.5) | 2.4682 | 2.5735 | 2.7465 | 4.2958 | 4.3706 | 4.6541 |
| (0.417, 0.5, −0.375) | 2.4664 | 2.5702 | 2.7448 | 4.3110 | 4.3763 | 4.6550 |
| (0.333, −0.333, 0) | 2.4239 | 2.6105 | 2.7441 | 4.3089 | 4.5916 | 4.6786 |
| (0.167, −0.333, 0.25) | 2.4339 | 2.6306 | 2.7440 | 4.2897 | 4.6173 | 4.7081 |
| (0.5, 0.5, 0.375) | 2.4679 | 2.5726 | 2.7431 | 4.2967 | 4.3678 | 4.6536 |
| (0.417, 0.5, 0.375) | 2.4458 | 2.5873 | 2.7425 | 4.3160 | 4.3718 | 4.6473 |
| (0.5, 0.417, 0.5) | 2.4675 | 2.5756 | 2.7419 | 4.3057 | 4.4104 | 4.6530 |
| (0, 0.5, 0) | 2.4628 | 2.6300 | 2.7414 | 4.2824 | 4.5578 | 4.6822 |
| (0, 0.167, −0.25) | 2.4782 | 2.6271 | 2.6896 | 4.2457 | 4.6748 | 4.7011 |
| (0.5, 0.417, 0.375) | 2.4726 | 2.5706 | 2.7409 | 4.3054 | 4.4078 | 4.6549 |
| (0.333, 0.5, −0.25) | 2.4421 | 2.5815 | 2.7406 | 4.3246 | 4.4138 | 4.6579 |
| (0.333, −0.333, 0.25) | 2.4020 | 2.6220 | 2.7394 | 4.3123 | 4.5933 | 4.6678 |
| (0.417, 0.417, 0.5) | 2.4701 | 2.5744 | 2.7374 | 4.2974 | 4.4020 | 4.6522 |
| (0.417, 0.5, −0.25) | 2.4689 | 2.5663 | 2.7369 | 4.3116 | 4.3721 | 4.6555 |
| (0.5, 0.417, −0.375) | 2.4627 | 2.5784 | 2.7367 | 4.3067 | 4.4073 | 4.6500 |
| (0.167, 0.5, 0.25) | 2.3915 | 2.6276 | 2.7365 | 4.3113 | 4.5375 | 4.6487 |
| (0, 0.167, 0) | 2.4599 | 2.6229 | 2.6924 | 4.2505 | 4.6762 | 4.7378 |
| (0.417, 0.417, 0.375) | 2.4631 | 2.5793 | 2.7353 | 4.3001 | 4.3972 | 4.6498 |
| (0.5, 0.5, 0.25) | 2.4664 | 2.5712 | 2.7344 | 4.2990 | 4.3612 | 4.6524 |
| (0.5, 0.417, 0.25) | 2.4766 | 2.5663 | 2.7338 | 4.3061 | 4.4014 | 4.6541 |
| (0, 0.333, 0.5) | 2.4314 | 2.6188 | 2.7336 | 4.2932 | 4.6204 | 4.6807 |
| (0.417, 0.5, 0.25) | 2.4373 | 2.5906 | 2.7335 | 4.3186 | 4.3662 | 4.6443 |
| (0, 0.333, 0.25) | 2.4166 | 2.6228 | 2.7326 | 4.2844 | 4.6362 | 4.6959 |
| (0.333, 0.5, 0.25) | 2.4001 | 2.6096 | 2.7326 | 4.3317 | 4.4143 | 4.6354 |
| (0.417, 0.417, −0.375) | 2.4750 | 2.5685 | 2.7325 | 4.2965 | 4.4022 | 4.6515 |
| (0, 0.167, 0.5) | 2.4875 | 2.6257 | 2.6868 | 4.2559 | 4.6420 | 4.7055 |
| (0.167, 0.5, 0) | 2.4374 | 2.6308 | 2.7309 | 4.3046 | 4.5261 | 4.6665 |
| (0.5, 0.333, 0.5) | 2.4666 | 2.5817 | 2.7290 | 4.3207 | 4.5295 | 4.6338 |
| (0.5, 0.417, −0.25) | 2.4591 | 2.5784 | 2.7275 | 4.3077 | 4.4009 | 4.6485 |
| (0.417, 0.417, 0.25) | 2.4573 | 2.5812 | 2.7272 | 4.3030 | 4.3910 | 4.6464 |
| (0.417, 0.5, −0.125) | 2.4606 | 2.5719 | 2.7272 | 4.3143 | 4.3663 | 4.6530 |
| (0, 0.167, 0.25) | 2.4709 | 2.6222 | 2.6895 | 4.2607 | 4.6518 | 4.7261 |
| (0.5, 0.333, 0.25) | 2.4842 | 2.5664 | 2.7258 | 4.3164 | 4.5208 | 4.6414 |
| (0.167, 0, 0.5) | 2.5263 | 2.5915 | 2.6700 | 4.2616 | 4.6241 | 4.7232 |
| (0.5, 0.5, 0.125) | 2.4642 | 2.5707 | 2.7249 | 4.3013 | 4.3549 | 4.6511 |
| (0.417, 0.5, 0.125) | 2.4360 | 2.5886 | 2.7248 | 4.3191 | 4.3625 | 4.6448 |
| (0.333, 0.5, 0) | 2.4189 | 2.6014 | 2.7243 | 4.3294 | 4.4102 | 4.6471 |
| (0.5, 0.417, 0.125) | 2.4764 | 2.5664 | 2.7242 | 4.3071 | 4.3954 | 4.6520 |
| (0.167, 0.167, −0.25) | 2.4707 | 2.6315 | 2.6497 | 4.2630 | 4.6491 | 4.6961 |
| (0.167, 0.167, 0.5) | 2.4919 | 2.6316 | 2.6522 | 4.2631 | 4.6301 | 4.6876 |
| (0.333, −0.167, −0.25) | 2.4356 | 2.6103 | 2.7237 | 4.3229 | 4.5630 | 4.7710 |
| (0, 0.333, −0.25) | 2.4634 | 2.6321 | 2.7230 | 4.2837 | 4.6129 | 4.6866 |
| (0.417, 0.417, −0.25) | 2.4732 | 2.5662 | 2.7229 | 4.2981 | 4.3978 | 4.6499 |
| (0, 0.333, 0) | 2.4594 | 2.6344 | 2.7226 | 4.2755 | 4.6341 | 4.6931 |
| (0.417, 0.5, 0) | 2.4464 | 2.5814 | 2.7219 | 4.3175 | 4.3625 | 4.6485 |
| (0.5, 0.5, 0) | 2.4632 | 2.5708 | 2.7206 | 4.3022 | 4.3524 | 4.6506 |
| (0.167, 0, 0.25) | 2.5244 | 2.5890 | 2.6691 | 4.2673 | 4.6262 | 4.7379 |
| (0.5, 0.417, −0.125) | 2.4615 | 2.5758 | 2.7194 | 4.3081 | 4.3952 | 4.6486 |
| (0.333, −0.167, 0) | 2.4378 | 2.6194 | 2.7191 | 4.3150 | 4.5584 | 4.7477 |
| (0.5, 0.417, 0) | 2.4703 | 2.5708 | 2.7179 | 4.3079 | 4.3931 | 4.6499 |
| (0.417, 0.417, 0.125) | 2.4553 | 2.5795 | 2.7174 | 4.3045 | 4.3871 | 4.6452 |
| (0.167, −0.167, 0) | 2.4558 | 2.6185 | 2.7173 | 4.2749 | 4.6290 | 4.7524 |
| (0.167, −0.167, −0.25) | 2.4590 | 2.6136 | 2.7166 | 4.2830 | 4.6173 | 4.7510 |
| (0.333, −0.167, 0.5) | 2.4333 | 2.6191 | 2.7163 | 4.3194 | 4.5640 | 4.7508 |
| (0.167, 0, −0.25) | 2.5224 | 2.5903 | 2.6703 | 4.2717 | 4.6259 | 4.7364 |
| (0.333, 0.333, 0.5) | 2.4716 | 2.5820 | 2.7146 | 4.2970 | 4.4860 | 4.6420 |
| (0.167, −0.167, 0.25) | 2.4677 | 2.6226 | 2.7140 | 4.2742 | 4.6143 | 4.7416 |
| (0.5, 0.333, −0.25) | 2.4595 | 2.5872 | 2.7140 | 4.3190 | 4.5179 | 4.6363 |
| (0.417, 0.417, −0.125) | 2.4655 | 2.5694 | 2.7139 | 4.3011 | 4.3917 | 4.6484 |
| (0.167, 0.333, 0.5) | 2.4412 | 2.6148 | 2.7133 | 4.3084 | 4.5474 | 4.6455 |
| (0.167, −0.167, 0.5) | 2.4727 | 2.6178 | 2.7132 | 4.2828 | 4.6016 | 4.7423 |
| (0.417, 0.417, 0) | 2.4584 | 2.5748 | 2.7116 | 4.3038 | 4.3874 | 4.6465 |
| (0.333, −0.167, 0.25) | 2.4340 | 2.6279 | 2.7112 | 4.3117 | 4.5584 | 4.7345 |
| (0.167, 0.167, 0) | 2.4553 | 2.6346 | 2.6506 | 4.2761 | 4.6577 | 4.7174 |
| (0.167, 0.167, 0.25) | 2.4788 | 2.6362 | 2.6517 | 4.2765 | 4.6414 | 4.6969 |
| (0.5, 0.333, 0) | 2.4831 | 2.5729 | 2.7100 | 4.3145 | 4.5116 | 4.6410 |
| (0.167, 0, 0) | 2.5205 | 2.5880 | 2.6690 | 4.2774 | 4.6245 | 4.7657 |
| (0.333, 0.333, 0.25) | 2.4537 | 2.5916 | 2.7085 | 4.3048 | 4.4778 | 4.6382 |
| (0.167, 0.333, 0.25) | 2.4040 | 2.6276 | 2.7042 | 4.3170 | 4.5545 | 4.6438 |
| (0.333, 0.333, −0.25) | 2.4683 | 2.5779 | 2.6973 | 4.2979 | 4.4875 | 4.6457 |
| (0.167, 0.333, −0.25) | 2.4558 | 2.6238 | 2.6964 | 4.3005 | 4.5490 | 4.6620 |
| (0.5, 0.167, 0.25) | 2.4892 | 2.5876 | 2.6943 | 4.3344 | 4.5518 | 4.7633 |
| (0.333, 0.333, 0) | 2.4488 | 2.5874 | 2.6916 | 4.3059 | 4.4798 | 4.6436 |
| (0.5, 0.167, 0.5) | 2.4734 | 2.6032 | 2.6874 | 4.3419 | 4.5567 | 4.7567 |
| (0.167, 0.333, 0) | 2.4251 | 2.6368 | 2.6860 | 4.3092 | 4.5563 | 4.6625 |
| (0.5, 0.167, 0) | 2.4943 | 2.5947 | 2.6851 | 4.3279 | 4.5558 | 4.7291 |
| (0.5, 0.167, −0.25) | 2.4762 | 2.6104 | 2.6774 | 4.3356 | 4.5605 | 4.7275 |
| (0.333, 0.167, 0.5) | 2.5228 | 2.5818 | 2.6589 | 4.3104 | 4.5940 | 4.7143 |
| (0.333, 0.167, 0.25) | 2.5193 | 2.5815 | 2.6635 | 4.3113 | 4.5924 | 4.7077 |
| (0.333, 0.167, −0.25) | 2.5252 | 2.5772 | 2.6492 | 4.3166 | 4.6150 | 4.7009 |
| (0.333, 0.167, 0) | 2.5248 | 2.5772 | 2.6537 | 4.3172 | 4.6122 | 4.6978 |
| (0.333, 0, 0.25) | 2.5117 | 2.6188 | 2.6459 | 4.3180 | 4.5490 | 4.7480 |
| (0.5, 0, 0) | 2.4941 | 2.6176 | 2.6662 | 4.3334 | 4.5215 | 4.7409 |
| (0.333, 0, 0.5) | 2.5040 | 2.6200 | 2.6479 | 4.3227 | 4.5551 | 4.7624 |
| (0.5, 0, 0.25) | 2.4892 | 2.6194 | 2.6622 | 4.3420 | 4.5225 | 4.7653 |
| (0.333, 0, 0) | 2.5125 | 2.6202 | 2.6481 | 4.3250 | 4.5570 | 4.7489 |
| (0.333, 0, −0.25) | 2.5051 | 2.6190 | 2.6523 | 4.3300 | 4.5633 | 4.7635 |
| (0.5, 0, 0.5) | 2.4834 | 2.6254 | 2.6551 | 4.3507 | 4.5235 | 4.7923 |

BoltzTraP2 returned 2.7630 eV for the valence band's top and 4.2238 eV for the conduction band's bottom. Their difference is a gap of 1.461 eV, against 1.464 eV in the run that relaxed the cell, which had rVV10 and other settings. A semilocal gap is too narrow, and a hybrid functional widens it by mixing in exact exchange. In separate runs in our DFT code, the dielectric-dependent hybrid of r²SCAN made this state's gap 1.048 eV wider than r²SCAN did, so for transport the two sides were moved that much further apart. That matters only for carriers that heat excites across it, and leaves the masses as they are.

A series can swing between its points, so 40 further k-points beside the edges were calculated and kept out of the fit:

| k | V1 calculated | V1 fitted | C1 calculated | C1 fitted |
| --- | --- | --- | --- | --- |
| (0.005, −0.012, −0.011) | 2.6852 | 2.6852 | 4.2356 | 4.2356 |
| (−0.026, −0.009, 0.028) | 2.6845 | 2.6842 | 4.2364 | 4.2366 |
| (−0.016, 0.032, −0.071) | 2.6863 | 2.6862 | 4.2353 | 4.2354 |
| (−0.068, 0.059, 0.057) | 2.6879 | 2.6887 | 4.2481 | 4.2486 |
| (0.005, −0.012, 0.239) | 2.6859 | 2.6860 | 4.2295 | 4.2294 |
| (−0.026, −0.009, 0.278) | 2.6852 | 2.6848 | 4.2292 | 4.2294 |
| (−0.016, 0.032, 0.179) | 2.6853 | 2.6851 | 4.2360 | 4.2362 |
| (−0.068, 0.059, 0.307) | 2.6869 | 2.6872 | 4.2455 | 4.2457 |
| (0.005, −0.012, 0.489) | 2.6855 | 2.6854 | 4.2241 | 4.2241 |
| (−0.026, −0.009, −0.472) | 2.6846 | 2.6843 | 4.2250 | 4.2249 |
| (−0.016, 0.032, 0.429) | 2.6855 | 2.6851 | 4.2278 | 4.2278 |
| (−0.068, 0.059, −0.443) | 2.6879 | 2.6879 | 4.2376 | 4.2376 |
| (0.005, 0.155, −0.011) | 2.6902 | 2.6898 | 4.2483 | 4.2482 |
| (−0.026, 0.158, 0.028) | 2.6967 | 2.6973 | 4.2512 | 4.2513 |
| (−0.016, 0.199, −0.071) | 2.7000 | 2.7004 | 4.2532 | 4.2535 |
| (−0.068, 0.226, 0.057) | 2.7190 | 2.7195 | 4.2614 | 4.2625 |
| (0.005, 0.155, −0.261) | 2.6877 | 2.6873 | 4.2428 | 4.2428 |
| (−0.026, 0.158, −0.222) | 2.6951 | 2.6952 | 4.2455 | 4.2455 |
| (−0.016, 0.199, −0.321) | 2.6954 | 2.6968 | 4.2573 | 4.2575 |
| (−0.068, 0.226, −0.193) | 2.7143 | 2.7151 | 4.2620 | 4.2626 |
| (0.005, 0.488, 0.239) | 2.7510 | 2.7510 | 4.2871 | 4.2871 |
| (−0.026, 0.491, 0.278) | 2.7544 | 2.7545 | 4.2869 | 4.2871 |
| (−0.016, −0.468, 0.179) | 2.7452 | 2.7449 | 4.2862 | 4.2861 |
| (−0.068, −0.441, 0.307) | 2.7453 | 2.7451 | 4.2957 | 4.2945 |
| (0.005, 0.488, 0.489) | 2.7597 | 2.7598 | 4.2923 | 4.2923 |
| (−0.026, 0.491, −0.472) | 2.7595 | 2.7595 | 4.2925 | 4.2925 |
| (−0.016, −0.468, 0.429) | 2.7574 | 2.7574 | 4.2929 | 4.2927 |
| (−0.068, −0.441, −0.443) | 2.7504 | 2.7504 | 4.3014 | 4.2997 |
| (0.171, −0.345, 0.489) | 2.7539 | 2.7538 | 4.2928 | 4.2929 |
| (0.14, −0.342, −0.472) | 2.7534 | 2.7533 | 4.2889 | 4.2892 |
| (0.15, −0.302, 0.429) | 2.7436 | 2.7437 | 4.2901 | 4.2898 |
| (0.099, −0.274, −0.443) | 2.7351 | 2.7353 | 4.2838 | 4.2841 |
| (0.171, −0.345, −0.261) | 2.7607 | 2.7607 | 4.2823 | 4.2824 |
| (0.14, −0.342, −0.222) | 2.7574 | 2.7573 | 4.2770 | 4.2774 |
| (0.15, −0.302, −0.321) | 2.7520 | 2.7521 | 4.2820 | 4.2824 |
| (0.099, −0.274, −0.193) | 2.7386 | 2.7386 | 4.2711 | 4.2722 |
| (0.338, −0.345, −0.261) | 2.7555 | 2.7552 | 4.3139 | 4.3149 |
| (0.307, −0.342, −0.222) | 2.7582 | 2.7581 | 4.3076 | 4.3077 |
| (0.317, −0.302, −0.321) | 2.7550 | 2.7560 | 4.3126 | 4.3108 |
| (0.265, −0.274, −0.193) | 2.7548 | 2.7558 | 4.2991 | 4.2975 |

Over all the bands, weighted by how near each level is to its edge, the root mean square miss is 1.0 meV. The series overshoots the calculated edges by 3 meV at most.

### Valleys and band edges

A valley is a minimum of a band's distance from the gap. Minima with a barrier of under 15 meV between them count as one valley, which is placed at a point of symmetry if it holds one, and its depth is that of its lowest point. These lie within 0.3 eV of their edge. Copies are those that symmetry makes, less any that are joined in that way, and more copies or bands hold more carriers at the same energy.

| Carriers | k | Depth (eV) | Copies | Bands |
| --- | --- | --- | --- | --- |
| holes | (0, 0.5, 0.5) | 0.000 | 1 | 1 |
| holes | (−0.125, −0.229, 0.028) | 0.117 | 1 | 1 |
| holes | (−0.25, −0.062, −0.389) | 0.228 | 2 | 1 |
| electrons | (0, 0, 0.5) | 0.000 | 1 | 1 |
| electrons | (0.5, 0.5, 0) | 0.129 | 1 | 1 |
| electrons | (0.5, 0, 0) | 0.297 | 1 | 1 |

The highest valence band is 0.11 eV wide among the calculated points, and the lowest conduction band 0.13 eV.

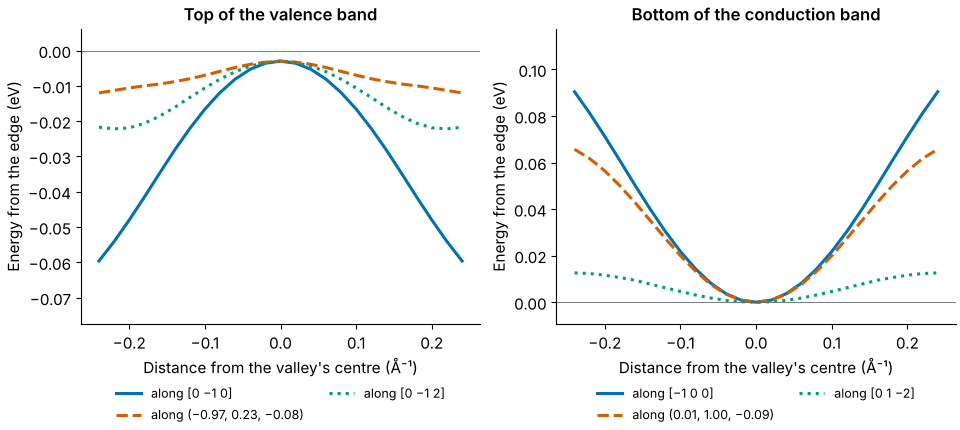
The interpolated bands of Ca2Hf3Se8S24 (S4) near each edge, in r²SCAN, along the three principal axes of that side's conductivity. Thick lines are the band at the edge, and thin ones any of the next three that come into view. The two panels have their own scales.

The band at the holes' edge, in eV from that edge, through k = (0, 0.5, 0.5):

| Distance (Å⁻¹) | Along [0 −1 0] | Along (−0.97, 0.23, −0.08) | Along [0 −1 2] |
| --- | --- | --- | --- |
| −0.24 | −0.0596 | −0.0120 | −0.0217 |
| −0.22 | −0.0541 | −0.0113 | −0.0222 |
| −0.20 | −0.0480 | −0.0106 | −0.0219 |
| −0.18 | −0.0415 | −0.0100 | −0.0206 |
| −0.16 | −0.0348 | −0.0095 | −0.0186 |
| −0.14 | −0.0282 | −0.0088 | −0.0161 |
| −0.12 | −0.0221 | −0.0080 | −0.0133 |
| −0.10 | −0.0166 | −0.0070 | −0.0106 |
| −0.08 | −0.0119 | −0.0059 | −0.0081 |
| −0.06 | −0.0081 | −0.0048 | −0.0060 |
| −0.04 | −0.0053 | −0.0039 | −0.0044 |
| −0.02 | −0.0036 | −0.0033 | −0.0034 |
| 0.00 | −0.0030 | −0.0030 | −0.0030 |
| 0.02 | −0.0036 | −0.0033 | −0.0034 |
| 0.04 | −0.0053 | −0.0039 | −0.0044 |
| 0.06 | −0.0081 | −0.0048 | −0.0060 |
| 0.08 | −0.0119 | −0.0059 | −0.0081 |
| 0.10 | −0.0166 | −0.0070 | −0.0106 |
| 0.12 | −0.0221 | −0.0080 | −0.0133 |
| 0.14 | −0.0282 | −0.0088 | −0.0161 |
| 0.16 | −0.0348 | −0.0095 | −0.0186 |
| 0.18 | −0.0415 | −0.0100 | −0.0206 |
| 0.20 | −0.0480 | −0.0106 | −0.0219 |
| 0.22 | −0.0541 | −0.0113 | −0.0222 |
| 0.24 | −0.0596 | −0.0120 | −0.0217 |

Its rise is its mean move away from the gap at ±0.04 Å⁻¹, and a parabola has m/mₑ = 3.81 eV Å² × k² over that rise. These masses are the fitted series' at this one point, and the next section's average over all the warm carriers. A rise that is smaller than the fit's miss of 1.0 meV gives only a rough one.

| Along | Rise (meV) | Mass (mₑ) |
| --- | --- | --- |
| [0 −1 0] | 2.30 | 2.7 |
| (−0.97, 0.23, −0.08) | 0.90 | 6.8 |
| [0 −1 2] | 1.40 | 4.4 |

The band at the electrons' edge, in eV from that edge, through k = (0, 0, 0.5):

| Distance (Å⁻¹) | Along [−1 0 0] | Along (0.01, 1.00, −0.09) | Along [0 1 −2] |
| --- | --- | --- | --- |
| −0.24 | 0.0904 | 0.0657 | 0.0126 |
| −0.22 | 0.0812 | 0.0617 | 0.0123 |
| −0.20 | 0.0712 | 0.0564 | 0.0116 |
| −0.18 | 0.0608 | 0.0500 | 0.0106 |
| −0.16 | 0.0502 | 0.0428 | 0.0094 |
| −0.14 | 0.0400 | 0.0351 | 0.0078 |
| −0.12 | 0.0304 | 0.0274 | 0.0062 |
| −0.10 | 0.0218 | 0.0200 | 0.0046 |
| −0.08 | 0.0143 | 0.0133 | 0.0031 |
| −0.06 | 0.0082 | 0.0077 | 0.0018 |
| −0.04 | 0.0037 | 0.0035 | 0.0008 |
| −0.02 | 0.0009 | 0.0009 | 0.0002 |
| 0.00 | 0.0000 | 0.0000 | 0.0000 |
| 0.02 | 0.0009 | 0.0009 | 0.0002 |
| 0.04 | 0.0037 | 0.0035 | 0.0008 |
| 0.06 | 0.0082 | 0.0077 | 0.0018 |
| 0.08 | 0.0143 | 0.0133 | 0.0031 |
| 0.10 | 0.0218 | 0.0200 | 0.0046 |
| 0.12 | 0.0304 | 0.0274 | 0.0062 |
| 0.14 | 0.0400 | 0.0351 | 0.0078 |
| 0.16 | 0.0502 | 0.0428 | 0.0094 |
| 0.18 | 0.0608 | 0.0500 | 0.0106 |
| 0.20 | 0.0712 | 0.0564 | 0.0116 |
| 0.22 | 0.0812 | 0.0617 | 0.0123 |
| 0.24 | 0.0904 | 0.0657 | 0.0126 |

Its rises and masses are found in the same way. A rise that is smaller than the fit's miss gives only a rough mass.

| Along | Rise (meV) | Mass (mₑ) |
| --- | --- | --- |
| [−1 0 0] | 3.70 | 1.6 |
| (0.01, 1.00, −0.09) | 3.50 | 1.7 |
| [0 1 −2] | 0.80 | 7.6 |

### Effective masses

The mass that counts for conduction averages over every valley and band that the carriers occupy. With one time τ between collisions, σ = ne²τ/m, so the calculated σ/τ and n give the tensor 1/m without any knowledge of τ.

For holes at 300 K, BoltzTraP2 returned these densities and conductivities, with σ/τ in 10¹⁶ S/(m s):

| Fermi level into the band (eV) | Holes per cm³ | xx | xy | xz | yy | yz | zz |
| --- | --- | --- | --- | --- | --- | --- | --- |
| −0.270 | 1.26×10¹⁶ | 0.0035 | 0.0015 | 0.0000 | 0.0095 | −0.0003 | 0.0017 |
| −0.250 | 2.73×10¹⁶ | 0.0076 | 0.0032 | 0.0001 | 0.0205 | −0.0007 | 0.0036 |
| −0.230 | 5.92×10¹⁶ | 0.0164 | 0.0070 | 0.0002 | 0.0445 | −0.0014 | 0.0079 |
| −0.210 | 1.28×10¹⁷ | 0.0355 | 0.0152 | 0.0004 | 0.0965 | −0.0031 | 0.0171 |
| −0.190 | 2.78×10¹⁷ | 0.0769 | 0.0330 | 0.0010 | 0.2092 | −0.0067 | 0.0370 |
| −0.170 | 6.03×10¹⁷ | 0.1666 | 0.0714 | 0.0021 | 0.4532 | −0.0145 | 0.0801 |
| −0.150 | 1.31×10¹⁸ | 0.3608 | 0.1548 | 0.0046 | 0.9815 | −0.0314 | 0.1735 |
| −0.130 | 2.83×10¹⁸ | 0.7807 | 0.3353 | 0.0099 | 2.1235 | −0.0679 | 0.3750 |
| −0.110 | 6.11×10¹⁸ | 1.6858 | 0.7257 | 0.0215 | 4.5839 | −0.1462 | 0.8077 |
| −0.090 | 1.31×10¹⁹ | 3.6240 | 1.5679 | 0.0464 | 9.8483 | −0.3123 | 1.7275 |
| −0.070 | 2.81×10¹⁹ | 7.7185 | 3.3744 | 0.0998 | 20.9469 | −0.6565 | 3.6391 |
| −0.050 | 5.89×10¹⁹ | 16.1266 | 7.2010 | 0.2122 | 43.6410 | −1.3348 | 7.4319 |

Between those rows, the 1.0×10¹⁷ holes per cm³ of a net doping of 10¹⁷ have this σ/τ, in the same unit:

```
    0.027636     0.011846     0.000350
    0.011846     0.075187    -0.002409
    0.000350    -0.002409     0.013299
```

Dividing by ne²/mₑ = 0.2818, also in that unit, gives 1/m in 1/mₑ:

```
    0.09807     0.04204     0.00124
    0.04204     0.26682    -0.00855
    0.00124    -0.00855     0.04720
```

Its principal masses are 3.6 along [0 1 0], 11 along (0.97, −0.23, 0.08) and 21 along [0 −1 2]. The conductivity mass of grains side by side is their harmonic mean, 7.28 mₑ. The Fermi level lies 0.216 eV from the edge, inside the gap, where one parabolic band of free electrons would hold 5.80×10¹⁵ per cm³. The density-of-states mass is therefore (1.00×10¹⁷/5.80×10¹⁵)^(2/3) = 6.68 mₑ.

With four different tenths of the k-points left out of the fit, though never the two at the edges, the conductivity mass is 7.291, 7.259, 7.342 and 7.369. Its largest change, 0.089 mₑ, is taken as the error from the sampling.

For electrons at 300 K, BoltzTraP2 returned these densities and conductivities, with σ/τ in 10¹⁶ S/(m s):

| Fermi level into the band (eV) | Electrons per cm³ | xx | xy | xz | yy | yz | zz |
| --- | --- | --- | --- | --- | --- | --- | --- |
| −0.249 | 1.32×10¹⁶ | 0.0108 | 0.0000 | 0.0003 | 0.0060 | −0.0005 | 0.0009 |
| −0.229 | 2.85×10¹⁶ | 0.0234 | 0.0000 | 0.0006 | 0.0130 | −0.0010 | 0.0021 |
| −0.209 | 6.18×10¹⁶ | 0.0507 | 0.0000 | 0.0013 | 0.0282 | −0.0021 | 0.0045 |
| −0.189 | 1.34×10¹⁷ | 0.1100 | 0.0000 | 0.0028 | 0.0610 | −0.0046 | 0.0097 |
| −0.169 | 2.90×10¹⁷ | 0.2383 | −0.0001 | 0.0061 | 0.1322 | −0.0099 | 0.0209 |
| −0.149 | 6.29×10¹⁷ | 0.5161 | −0.0001 | 0.0133 | 0.2864 | −0.0215 | 0.0453 |
| −0.129 | 1.36×10¹⁸ | 1.1167 | −0.0003 | 0.0288 | 0.6195 | −0.0465 | 0.0980 |
| −0.109 | 2.95×10¹⁸ | 2.4113 | −0.0006 | 0.0623 | 1.3371 | −0.1003 | 0.2116 |
| −0.089 | 6.36×10¹⁸ | 5.1837 | −0.0009 | 0.1342 | 2.8714 | −0.2146 | 0.4542 |
| −0.069 | 1.36×10¹⁹ | 11.0399 | −0.0007 | 0.2869 | 6.1014 | −0.4527 | 0.9647 |
| −0.049 | 2.89×10¹⁹ | 23.0653 | 0.0025 | 0.6044 | 12.6882 | −0.9273 | 2.0042 |
| −0.029 | 6.00×10¹⁹ | 46.4283 | 0.0082 | 1.2365 | 25.3136 | −1.7964 | 3.9929 |

Between those rows, the 1.0×10¹⁷ electrons per cm³ of a net doping of 10¹⁷ have this σ/τ, in the same unit:

```
    0.082061    -0.000024     0.002116
   -0.000024     0.045546    -0.003425
    0.002116    -0.003425     0.007209
```

Dividing by ne²/mₑ = 0.2818, also in that unit, gives 1/m in 1/mₑ:

```
    0.29121    -0.00009     0.00751
   -0.00009     0.16163    -0.01216
    0.00751    -0.01216     0.02558
```

Its principal masses are 3.4 along [1 0 0], 6.1 along (0.01, 1.00, −0.09) and over 30 along [0 −1 2]. The conductivity mass of grains side by side is their harmonic mean, 6.27 mₑ. The Fermi level lies 0.196 eV from the edge, inside the gap, where one parabolic band of free electrons would hold 1.26×10¹⁶ per cm³. The density-of-states mass is therefore (1.00×10¹⁷/1.26×10¹⁶)^(2/3) = 3.98 mₑ.

With four different tenths of the k-points left out of the fit, though never the two at the edges, the conductivity mass is 6.279, 6.398, 6.352 and 6.547. Its largest change, 0.28 mₑ, is taken as the error from the sampling. BoltzTraP2's four fits and sums, for both carriers, took 11 s on 4 CPUs (Intel Xeon).

Hotter carriers reach further from the edge, where a band is no longer a parabola and other valleys begin:

| Carriers | T (K) | Lightest | Middle | Heaviest | Conductivity mass | Density-of-states mass |
| --- | --- | --- | --- | --- | --- | --- |
| holes | 300 | 3.61 | 11.3 | 21.4 | 7.28 | 6.68 |
| holes | 600 | 5.73 | 16.8 | over 30 | 11.7 | 5.50 |
| holes | 900 | 8.42 | 21.5 | over 30 | 16.6 | 4.84 |
| electrons | 300 | 3.43 | 6.15 | over 30 | 6.27 | 3.98 |
| electrons | 600 | 6.68 | 9.34 | over 30 | 11.2 | 3.94 |
| electrons | 900 | 8.76 | 9.41 | over 30 | 13.1 | 3.54 |

### The undoped crystal

A band holds carriers as N = 2(m kT/2πħ²)^(3/2) levels at its edge would, with m the density-of-states mass above. Heat then excites nᵢ = √(N_c N_v) exp(−E_g/2kT) of each kind. The gap is 1.461 + 1.048 = 2.509 eV, with the correction from the dielectric-dependent hybrid of r²SCAN, and is kept at its value for atoms at rest. Hybrids differ in how much exact exchange they mix in, and so in the gap. In the calculation of this polymorph's optics, HSE06 widens it by 2.184 − 1.454 = 0.730 eV. That would multiply nᵢ at 300 K by exp((1.048 − 0.730) eV/2kT), which is about 470, and shows how uncertain nᵢ is.

| T (K) | N_c (per cm³) | N_v (per cm³) | E_g/2kT | nᵢ (per cm³) | Fermi level above the valence top (eV) |
| --- | --- | --- | --- | --- | --- |
| 300 | 1.99×10²⁰ | 4.33×10²⁰ | 48.52 | 0.248 | 1.264 |
| 600 | 5.55×10²⁰ | 9.16×10²⁰ | 24.26 | 2.07×10¹⁰ | 1.267 |
| 900 | 8.67×10²⁰ | 1.39×10²¹ | 16.17 | 1.04×10¹⁴ | 1.273 |

### Limits

A mass's error bar is its largest change when a tenth of the k-points is left out of the fit. That covers the sampling alone, and not the functional or the model. Spin–orbit coupling is left out of S4, though heavy elements make up much of a band edge in the run that relaxed the cell, so that side's mass is uncertain. No Boltzmann mobility is given for holes. The holes' conductivity mass is over 3 electron masses, so they would go only about an atomic spacing between collisions, and band transport doesn't describe them. No Boltzmann mobility is given for electrons. The electrons' conductivity mass is over 3 electron masses, so they would go only about an atomic spacing between collisions, and band transport doesn't describe them. Whether the crystal can be doped is a question for its defects.

## Thermoelectric transport in Ca2Hf3Se8S24 (S4)

The bands are VASP's, in r²SCAN, with a Hubbard U where the polymorph has one.

The values are those of state S4, which stands for the polymorph. The bands, and any rates of scattering, are those of the calculation of the carriers.

### From the bands alone

The Seebeck coefficient S is the mean entropy that a carrier takes with it, over its charge. It depends on how the time between collisions changes with energy, and not on its size, so with few carriers, all of one kind, the bands nearly settle it. Rigid bands are filled to each doping. Two simple models show how much it hangs on the scattering: one time for all carriers, and a rate in proportion to the density of states, as sound waves give. σ/τ is the conductivity for each second of that one time. A mean S is tr(σS)/tr σ, in which each direction counts by its conductivity, so off-diagonal terms can put it outside the three entries shown. The second model's rate can turn the sign of S, which is that model's doing and no prediction. Where heat excites about as many carriers as the doping gives, electrons and holes cancel in S, which then hangs on the gap and on the ratio of their times.

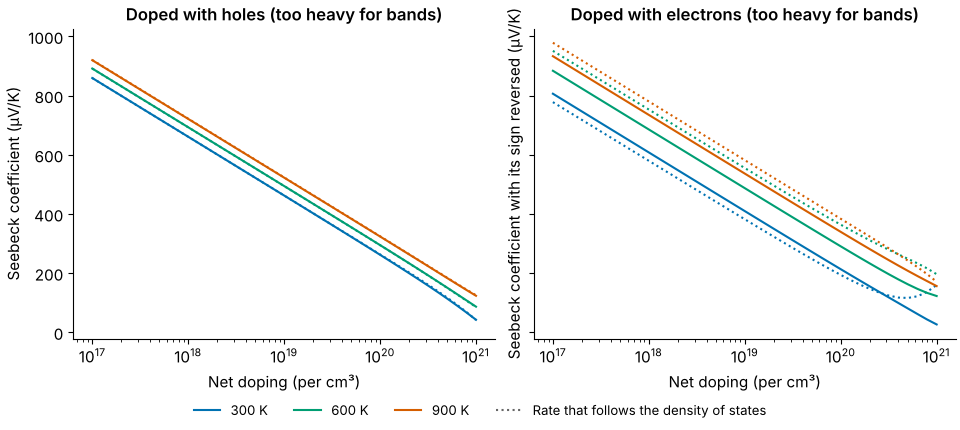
The Seebeck coefficient of Ca2Hf3Se8S24 (S4) from its bands alone, for grains side by side. Solid lines give every carrier the same time between collisions, and dotted ones a rate of scattering in proportion to the density of states. Where the carriers are too heavy for bands, the values are only formal.

With holes, which are too heavy for band transport, so that these are formal values, BoltzTraP2's sums give the following, with S in μV/K:

| T (K) | Net doping per cm³ | Fermi level into the band (eV) | S xx | S yy | S zz | Mean S | Mean S in the second model | σ/τ (S/(m s)) |
| --- | --- | --- | --- | --- | --- | --- | --- | --- |
| 300 | 10¹⁷ | −0.216 | +872 | +857 | +816 | +859 | +859 | 3.87×10¹⁴ |
| 300 | 3×10¹⁷ | −0.188 | +777 | +762 | +721 | +765 | +765 | 1.16×10¹⁵ |
| 300 | 10¹⁸ | −0.157 | +673 | +658 | +618 | +661 | +661 | 3.87×10¹⁵ |
| 300 | 3×10¹⁸ | −0.128 | +579 | +564 | +523 | +566 | +566 | 1.16×10¹⁶ |
| 300 | 10¹⁹ | −0.097 | +475 | +460 | +419 | +462 | +462 | 3.86×10¹⁶ |
| 300 | 3×10¹⁹ | −0.068 | +380 | +364 | +324 | +367 | +368 | 1.15×10¹⁷ |
| 300 | 10²⁰ | −0.035 | +275 | +258 | +218 | +262 | +263 | 3.75×10¹⁷ |
| 300 | 3×10²⁰ | −0.001 | +177 | +158 | +118 | +163 | +166 | 1.05×10¹⁸ |
| 300 | 10²¹ | +0.053 | +68 | +32 | +10 | +43 | +42 | 2.54×10¹⁸ |
| 600 | 10¹⁷ | −0.472 | +911 | +886 | +874 | +892 | +891 | 2.41×10¹⁴ |
| 600 | 3×10¹⁷ | −0.415 | +817 | +792 | +779 | +797 | +797 | 7.22×10¹⁴ |
| 600 | 10¹⁸ | −0.353 | +713 | +688 | +676 | +693 | +693 | 2.41×10¹⁵ |
| 600 | 3×10¹⁸ | −0.296 | +618 | +593 | +581 | +598 | +598 | 7.22×10¹⁵ |
| 600 | 10¹⁹ | −0.233 | +514 | +489 | +477 | +495 | +494 | 2.40×10¹⁶ |
| 600 | 3×10¹⁹ | −0.176 | +420 | +394 | +382 | +400 | +399 | 7.15×10¹⁶ |
| 600 | 10²⁰ | −0.112 | +315 | +289 | +279 | +295 | +295 | 2.33×10¹⁷ |
| 600 | 3×10²⁰ | −0.049 | +220 | +192 | +185 | +197 | +197 | 6.54×10¹⁷ |
| 600 | 10²¹ | +0.034 | +114 | +80 | +94 | +87 | +85 | 1.67×10¹⁸ |
| 900 | 10¹⁷ | −0.740 | +939 | +913 | +934 | +920 | +920 | 1.70×10¹⁴ |
| 900 | 3×10¹⁷ | −0.655 | +844 | +819 | +839 | +825 | +826 | 5.10×10¹⁴ |
| 900 | 10¹⁸ | −0.561 | +740 | +715 | +736 | +721 | +722 | 1.70×10¹⁵ |
| 900 | 3×10¹⁸ | −0.476 | +646 | +620 | +641 | +627 | +627 | 5.09×10¹⁵ |
| 900 | 10¹⁹ | −0.382 | +542 | +516 | +537 | +523 | +524 | 1.69×10¹⁶ |
| 900 | 3×10¹⁹ | −0.297 | +447 | +421 | +443 | +428 | +429 | 5.05×10¹⁶ |
| 900 | 10²⁰ | −0.201 | +343 | +317 | +341 | +324 | +325 | 1.65×10¹⁷ |
| 900 | 3×10²⁰ | −0.111 | +248 | +221 | +250 | +228 | +229 | 4.69×10¹⁷ |
| 900 | 10²¹ | +0.003 | +142 | +114 | +165 | +124 | +125 | 1.28×10¹⁸ |

With four different tenths of the k-points left out of the fit, the mean S at 300 K and 10¹⁹ holes per cm³ is +461.5, +462.7, +462.0 and +460.8.

With electrons, which are too heavy for band transport, so that these are formal values, BoltzTraP2's sums give the following, with S in μV/K:

| T (K) | Net doping per cm³ | Fermi level into the band (eV) | S xx | S yy | S zz | Mean S | Mean S in the second model | σ/τ (S/(m s)) |
| --- | --- | --- | --- | --- | --- | --- | --- | --- |
| 300 | 10¹⁷ | −0.196 | −808 | −807 | −796 | −806 | −778 | 4.49×10¹⁴ |
| 300 | 3×10¹⁷ | −0.168 | −713 | −712 | −702 | −712 | −683 | 1.35×10¹⁵ |
| 300 | 10¹⁸ | −0.137 | −610 | −609 | −598 | −608 | −580 | 4.49×10¹⁵ |
| 300 | 3×10¹⁸ | −0.108 | −515 | −514 | −503 | −513 | −485 | 1.34×10¹⁶ |
| 300 | 10¹⁹ | −0.077 | −411 | −411 | −400 | −410 | −382 | 4.44×10¹⁶ |
| 300 | 3×10¹⁹ | −0.048 | −317 | −317 | −306 | −316 | −290 | 1.30×10¹⁷ |
| 300 | 10²⁰ | −0.014 | −214 | −217 | −204 | −214 | −194 | 4.03×10¹⁷ |
| 300 | 3×10²⁰ | +0.021 | −119 | −132 | −111 | −122 | −126 | 9.90×10¹⁷ |
| 300 | 10²¹ | +0.075 | 0 | −76 | +8 | −27 | −160 | 1.76×10¹⁸ |
| 600 | 10¹⁷ | −0.446 | −856 | −930 | −841 | −884 | −951 | 2.52×10¹⁴ |
| 600 | 3×10¹⁷ | −0.389 | −761 | −835 | −746 | −789 | −857 | 7.56×10¹⁴ |
| 600 | 10¹⁸ | −0.327 | −657 | −731 | −642 | −686 | −753 | 2.52×10¹⁵ |
| 600 | 3×10¹⁸ | −0.270 | −563 | −637 | −548 | −591 | −658 | 7.55×10¹⁵ |
| 600 | 10¹⁹ | −0.207 | −459 | −533 | −444 | −487 | −555 | 2.51×10¹⁶ |
| 600 | 3×10¹⁹ | −0.150 | −364 | −440 | −349 | −393 | −462 | 7.45×10¹⁶ |
| 600 | 10²⁰ | −0.085 | −259 | −340 | −244 | −291 | −364 | 2.40×10¹⁷ |
| 600 | 3×10²⁰ | −0.021 | −163 | −255 | −145 | −201 | −283 | 6.55×10¹⁷ |
| 600 | 10²¹ | +0.070 | −59 | −181 | −24 | −123 | −196 | 1.72×10¹⁸ |
| 900 | 10¹⁷ | −0.703 | −890 | −979 | −876 | −933 | −979 | 2.14×10¹⁴ |
| 900 | 3×10¹⁷ | −0.618 | −795 | −884 | −781 | −839 | −884 | 6.43×10¹⁴ |
| 900 | 10¹⁸ | −0.525 | −691 | −780 | −678 | −735 | −780 | 2.14×10¹⁵ |
| 900 | 3×10¹⁸ | −0.439 | −597 | −686 | −583 | −640 | −686 | 6.43×10¹⁵ |
| 900 | 10¹⁹ | −0.346 | −493 | −582 | −479 | −537 | −582 | 2.14×10¹⁶ |
| 900 | 3×10¹⁹ | −0.260 | −398 | −488 | −384 | −442 | −487 | 6.39×10¹⁶ |
| 900 | 10²⁰ | −0.164 | −295 | −385 | −280 | −340 | −384 | 2.10×10¹⁷ |
| 900 | 3×10²⁰ | −0.070 | −200 | −293 | −186 | −248 | −289 | 6.06×10¹⁷ |
| 900 | 10²¹ | +0.058 | −105 | −188 | −94 | −156 | −171 | 1.89×10¹⁸ |

With four different tenths of the k-points left out of the fit, the mean S at 300 K and 10¹⁹ electrons per cm³ is −409.4, −409.9, −409.4 and −413.7.

### Limits

The error bar on a Seebeck coefficient from the bands alone is its largest change when a tenth of the k-points is left out of the fit. That covers the sampling alone, and not the functional or the model. Spin–orbit coupling is left out of S4, though heavy elements make up much of a band edge in the run that relaxed the cell, so that side's mass is uncertain. No power factor is given for holes. The holes' conductivity mass is over 3 electron masses, so they would go only about an atomic spacing between collisions, and band transport doesn't describe them. No power factor is given for electrons. The electrons' conductivity mass is over 3 electron masses, so they would go only about an atomic spacing between collisions, and band transport doesn't describe them. The holes are so heavy that they may hop, and the Seebeck coefficient of a band then doesn't apply. The electrons are so heavy that they may hop, and the Seebeck coefficient of a band then doesn't apply. The bands are taken as rigid, and as they are at 0 K. Whether the crystal can be doped so far, or survives these temperatures, isn't decided here.
